# Simulated properties of Cs16ScGaFeCoH28, polymorph F1

The nominal charges in Cs16ScGaFeCoH28 are Cs +1, Sc +3, Ga +3, Fe +3, Co +3 and H -1. A structure search gave the polymorphs and their orderings their names. “The learned potential” is the interatomic potential of that search. Our DFT code, like VASP, is a plane-wave DFT code. These logs supplement a report on the compound, whose other calculations supply the inputs that aren't derived here.

F1-1, one ordering of polymorph F1, as relaxed in r²SCAN+rVV10 with no U, in fractional coordinates:
P1; a 10.902, b 11.145, c 11.328, α 109.5, β 117.5, γ 97.7
Cs 0.357 0.389 0.672
Cs 0.018 0.342 0.253
Cs 0.917 0.589 0.522
Cs 0.953 0.598 0.021
Cs 0.355 0.697 0.327
Cs 0.660 0.613 0.147
Cs 0.671 0.628 0.691
Cs 0.436 0.360 0.254
Cs 0.044 0.358 0.768
Cs 0.374 0.816 0.052
Cs 0.068 0.982 0.045
Cs 0.589 0.161 0.906
Cs 0.746 0.979 0.661
Cs 0.718 0.147 0.320
Cs 0.330 0.783 0.668
Cs 0.046 0.953 0.374
Sc 0.434 0.083 0.434
Ga 0.172 0.061 0.794
Fe 0.697 0.882 0.008
Co 0.664 0.298 0.675
H 0.251 0.908 0.264
H 0.824 0.813 0.032
H 0.031 0.651 0.334
H 0.532 0.952 0.377
H 0.036 0.698 0.847
H 0.337 0.522 0.472
H 0.658 0.414 0.793
H 0.332 0.520 0.044
H 0.541 0.309 0.542
H 0.261 0.154 0.387
H 0.543 0.199 0.664
H 0.779 0.404 0.684
H 0.109 0.145 0.883
H 0.790 0.286 0.809
H 0.040 0.927 0.654
H 0.675 0.181 0.564
H 0.299 0.023 0.900
H 0.656 0.676 0.436
H 0.702 0.366 0.212
H 0.412 0.098 0.253
H 0.571 0.946 0.989
H 0.233 0.150 0.736
H 0.675 0.899 0.862
H 0.034 0.349 0.510
H 0.566 0.734 0.910
H 0.830 0.028 0.109
H 0.406 0.971 0.543
H 0.715 0.877 0.155
Cs has 5 to 9 H at 2.73–3.43 Å (uncounted ones from 3.29); Sc has 8 H at 2.02–2.25 Å; Ga has 4 H at 1.58–1.60 Å; Fe has 6 H at 1.60–1.64 Å; Co has 6 H at 1.54–1.57 Å.
By those neighbours, the Cs polyhedra share corners, edges and faces with one another and form a three-dimensional network; no two Sc share an anion; no two Ga share an anion; no two Fe share an anion; no two Co share an anion. All the bonds between cations and anions together form a three-dimensional network.

F1-2, an ordering of polymorph F1, as relaxed in r²SCAN+rVV10 with no U, in fractional coordinates:
P1; a 10.848, b 11.190, c 11.279, α 109.2, β 117.4, γ 97.6
Cs 0.353 0.391 0.670
Cs 0.015 0.342 0.249
Cs 0.915 0.584 0.518
Cs 0.955 0.604 0.021
Cs 0.354 0.696 0.325
Cs 0.659 0.611 0.139
Cs 0.667 0.629 0.689
Cs 0.435 0.358 0.252
Cs 0.043 0.357 0.768
Cs 0.375 0.818 0.051
Cs 0.063 0.982 0.044
Cs 0.591 0.157 0.906
Cs 0.747 0.972 0.656
Cs 0.715 0.144 0.317
Cs 0.331 0.785 0.670
Cs 0.041 0.953 0.373
Sc 0.431 0.080 0.432
Ga 0.176 0.064 0.800
Fe 0.665 0.298 0.679
Co 0.696 0.881 0.007
H 0.248 0.907 0.264
H 0.816 0.811 0.024
H 0.030 0.652 0.334
H 0.529 0.950 0.374
H 0.037 0.701 0.843
H 0.332 0.522 0.471
H 0.663 0.421 0.798
H 0.331 0.521 0.041
H 0.540 0.306 0.536
H 0.258 0.152 0.388
H 0.529 0.201 0.660
H 0.778 0.410 0.686
H 0.108 0.146 0.885
H 0.795 0.287 0.822
H 0.049 0.929 0.662
H 0.665 0.172 0.561
H 0.307 0.032 0.910
H 0.656 0.675 0.431
H 0.700 0.364 0.208
H 0.408 0.096 0.251
H 0.577 0.947 0.994
H 0.235 0.154 0.739
H 0.679 0.893 0.864
H 0.029 0.340 0.505
H 0.571 0.738 0.909
H 0.820 0.024 0.107
H 0.409 0.968 0.544
H 0.712 0.878 0.149
Cs has 5 to 9 H at 2.77–3.62 Å (uncounted ones from 3.40); Sc has 8 H at 2.02–2.27 Å; Ga has 4 H at 1.58–1.60 Å; Fe has 6 H at 1.58–1.65 Å; Co has 6 H at 1.55–1.59 Å.
By those neighbours, the Cs polyhedra share corners, edges and faces with one another and form a three-dimensional network; no two Sc share an anion; no two Ga share an anion; no two Fe share an anion; no two Co share an anion. All the bonds between cations and anions together form a three-dimensional network.

A calculation below may use another cell or other axes, or relax the structure again.

## Magnetism of Cs16ScGaFeCoH28, polymorph F1

These runs look for the magnetic ground state. They fix a Hubbard U, try several fillings of the open shells, and go on to compare spin orders where there are any to compare.

Starting structure, polymorph F1 (state S44), as r²SCAN+rVV10 relaxed it
atoms  volume (Å³ an atom)
48     22.879

Our DFT code, linear response in r²SCAN+U, polymorph F1, in a first state, with U in = Co 4.0 eV, Fe 4.0 eV, cell repeated 1×1×1
Crystal: 48 atoms, lattice volume = 1098.190 Å³
Fe (atom 29 and its equivalents): n₀ = 6.0705, χ₀ = -0.1472 eV⁻¹, χ = -0.0883 eV⁻¹, U = 4.536 eV
Co (atom 30 and its equivalents): n₀ = 7.8971, χ₀ = -0.3328 eV⁻¹, χ = -0.1063 eV⁻¹, U = 6.403 eV

Our DFT code, linear response in r²SCAN+U, polymorph F1, in the lowest state of an earlier search, with U in = Co 6.4 eV, Fe 4.54 eV, cell repeated 1×1×1
Crystal: 48 atoms, lattice volume = 1098.190 Å³
Fe (atom 29 and its equivalents): n₀ = 6.7941, χ₀ = -0.3134 eV⁻¹, χ = -0.1076 eV⁻¹, U = 6.100 eV
Co (atom 30 and its equivalents): n₀ = 7.8740, χ₀ = -0.3108 eV⁻¹, χ = -0.1047 eV⁻¹, U = 6.331 eV

Our DFT code, linear response in r²SCAN+U, polymorph F1, in the lowest state of the search below, with U in = Co 6.33 eV, Fe 6.1 eV, cell repeated 1×1×1
Crystal: 48 atoms, lattice volume = 1098.190 Å³
Fe (atom 29 and its equivalents): n₀ = 6.7770, χ₀ = -0.2819 eV⁻¹, χ = -0.1034 eV⁻¹, U = 6.124 eV
Co (atom 30 and its equivalents): n₀ = 7.8755, χ₀ = -0.3152 eV⁻¹, χ = -0.1053 eV⁻¹, U = 6.320 eV

U by element, polymorph F1. The U used comes from the state before the last search, as the mean over that element's sites, and the last column is how far it moves when recalculated in that search's lowest state
element  U used (eV)  from             change (eV)
Co       6.33         linear response  -0.01
Fe       6.1          linear response  0.02

Occupation-matrix control in r²SCAN+U, polymorph F1, Fe with 5 electrons: 5 of 5 starts converged (the shell has 1 high-spin filling), and the lowest 5 are listed
start                        above lowest (eV an ion)  gap (eV)  moments (μB)
↑ xz yz xy, ↓ xz xy          0.0000                    2.82      Fe +1.16 Co +0.22
↑ xz yz xy, ↓ xz yz          0.0516                    2.82      Fe +1.17 Co +0.22
↑ z2 xz yz xy, ↓ xz          0.4695                    0.43      Fe +2.26 Co +0.23
↑ z2 xz yz xy, ↓ xy          0.4695                    0.43      Fe +2.26 Co +0.23
↑ z2 xz yz x2-y2 xy, ↓ none  1.0854                    1.60      Fe +3.00 Co +0.23

Occupation-matrix control in r²SCAN+U, polymorph F1, Co with 6 electrons: 9 of 9 starts converged (the shell has 5 high-spin fillings), and the lowest 9 are listed. Heights are counted from the state that the search began with, which lies below them all
start                         above lowest (eV an ion)  gap (eV)  moments (μB)
↑ xz yz xy, ↓ xz yz xy        0.0007                    2.83      Fe +1.16 Co -0.00
↑ z2 xz yz, ↓ z2 xz yz        0.0007                    2.83      Fe +1.16 Co -0.00
↑ z2 xz yz xy, ↓ yz xy        0.7524                    0.39      Fe +1.17 Co +1.46
↑ z2 xz yz xy, ↓ xz yz        0.8326                    0.24      Fe +1.17 Co +1.49
↑ z2 xz yz x2-y2 xy, ↓ x2-y2  1.7819                    1.12      Fe +1.17 Co +2.14
↑ z2 xz yz x2-y2 xy, ↓ xy     1.8883                    0.93      Fe +1.17 Co +2.18
↑ z2 xz yz x2-y2 xy, ↓ z2     1.8886                    0.93      Fe +1.16 Co +2.19
↑ z2 xz yz x2-y2 xy, ↓ yz     1.8961                    1.04      Fe +1.17 Co +2.18
↑ z2 xz yz x2-y2 xy, ↓ xz     1.9028                    1.06      Fe +1.17 Co +2.19

U-ramping in r²SCAN+U, polymorph F1
share of U  E (eV)         gap (eV)
0           -106981.77814  1.411
0.1         -106981.05667  1.87
0.2         -106980.34308  2.236
0.4         -106978.93742  2.662
0.6         -106977.55865  2.89
0.8         -106976.20762  2.879
1           -106974.89129  2.834

The routes to the ground state at that U, polymorph F1. Each is named for its start, which the run is free to leave. The fillings tried have the nominal charge's count of electrons, or one within an electron of it. Where none of them beat the state that the search began with, an element's lowest filling is that state's
route                          E (eV)         gap (eV)  moments (μB)
lowest of all                  -106974.8928   2.819     Fe +1.16 Co +0.22
each element's lowest filling  -106974.89278  2.817     Fe +1.16 Co +0.23
Our code's search              -106974.89257  2.821     Fe +1.16 Co +0.21
U-ramping                      -106974.89129  2.834     Fe +1.16 Co -0.00

Unlike fillings after relaxation of the cell and atoms in r²SCAN+U+D4, polymorph F1. The spin orders are calculated on filling 3
state      atoms  volume (Å³ an atom)  space group  E (eV)         gap (eV)  moments (μB)
filling 1  48     23.382               P1           -106977.26124  2.664     Fe +1.27 Co +0.48
filling 2  48     23.391               P1           -106977.26013  2.68      Fe +1.28 Co +0.48
filling 3  48     23.237               P1           -106977.51226  1.146     Fe +2.67 Co +0.47

The same in HSE06+D4, polymorph F1
state      E (eV)         gap (eV)  moments (μB)
filling 3  -106793.65397  2.124     Fe +2.40 Co +0.00
filling 1  -106794.20504  3.401     Fe +0.93 Co +0.00

The primitive cell to which the supercells and wavevectors below refer, and its spins, polymorph F1
a =  10.9599   0.0382   0.0088  (Å; length 10.960)
b =  -1.5804  11.2212  -0.1286  (Å; length 11.333)
c =  -5.2664  -4.3329   9.1094  (Å; length 11.379)
element  fractional position   moment (μB)
Fe       0.6880 0.3041 0.6982  +2.67
Co       0.7019 0.8802 0.0151  +0.47

Collinear spin orders in r²SCAN+U, polymorph F1: the lowest 13 of 13, each against parallel spins in its own supercell (rows of the matrix on the primitive cell)
supercell    spins  above parallel (meV a primitive cell)  gap (eV)
100/020/001  uudd   -0.240                                 1.16
110/020/001  uudd   -0.231                                 1.16
100/011/002  uddu   -0.152                                 1.18
101/010/002  uddu   -0.056                                 1.18
100/010/002  uddu   -0.056                                 1.17
200/010/001  uudd   0.007                                  1.15
200/010/001  uddu   0.236                                  1.15
100/010/001  ud     0.240                                  1.14
100/010/002  uudd   0.276                                  1.17
101/010/002  uudd   0.287                                  1.18
101/011/002  uudd   0.408                                  1.18
100/011/002  uudd   0.420                                  1.18
100/020/001  uddu   0.473                                  1.15

The order that is called the lowest from here on, polymorph F1
uudd in 100/020/001

Heisenberg fit, E = −Σ J s·s′ over pairs of unit spins within 10.09 Å, polymorph F1: 13 orders, rms energy 0.274 meV, rms miss of an order that is left out 0.013 meV
pair   distance (Å)  pairs a cell  J (meV)  error (meV)
Co–Fe  6.30–6.30     1             0.233    0.003
Co–Fe  6.85–6.85     1             -0.088   0.003
Co–Fe  7.80–7.80     1             -0.028   0.003
Co–Fe  9.18–9.18     1             0.001    0.003

Our DFT code, HSE06, polymorph F1, the lowest order, run in supercell 100/020/001
Crystal: 96 atoms, lattice volume = 2230.724 Å³
Magnetization: 0.0000 μB (229.0000 up, 229.0000 down)
Absolute magnetization: 7.2170 μB (∫|ρ↑−ρ↓|, with the PAW one-centre terms)
E sigma→0 (E₀):  -213576.244483 eV

Our DFT code, HSE06, polymorph F1, a rival (uu in 100/010/001), run in supercell 100/020/001
Crystal: 96 atoms, lattice volume = 2230.724 Å³
Magnetization: 6.0000 μB (232.0000 up, 226.0000 down)
Absolute magnetization: 7.2155 μB (∫|ρ↑−ρ↓|, with the PAW one-centre terms)
E sigma→0 (E₀):  -213576.244487 eV

That rival above the lowest order, polymorph F1. It is the closest among the orders that fit one supercell with the lowest, kept their moments before the hybrid and differ from it in the fitted pairs' alignments. The hybrid's difference is rounded to a hundredth of a meV
functional  meV a primitive cell
r²SCAN+U    0.240
HSE06       -0.000
other orders that lie below that rival in r²SCAN+U and weren't run in HSE06: 4, the nearest within 0.010 meV of the lowest
in the hybrid's run of the lowest order and of the rival, some moments turned over or changed size, so its difference can't be relied on to rank these two orders

The lowest order after its own relaxation in r²SCAN+U+D4, polymorph F1. A supercell has its own k-mesh, so this energy doesn't compare with the primitive cell's
state         atoms  volume (Å³ an atom)  space group  E (eV)         gap (eV)  moments (μB)
lowest order  96     23.237               P1           -213955.02483  1.156     Fe +2.67,-2.67 Co +0.47,-0.47



Our DFT code, the lowest of the runs with spin–orbit coupling, polymorph F1. Fully relativistic potentials give this energy a zero of its own.
r²SCAN+U gives a shell that isn't half full too little orbital moment, in an f shell by several times, so its orbital and total moments here are unreliable
Magnetization: |M| = 0.0000 μB,  M = (-0.0000, -0.0000, +0.0000) μB
E sigma→0 (E₀):  -213528.228674 eV
--- Hubbard shell moments (per corrected site; Tr N in electrons; μ in μ_B) ---
  shell 0 (Fe): Tr N=6.3121  μ_S=(-1.0715, +1.8908, -2.4941)  μ_L=(-0.0097, +0.0245, -0.0299)  μ=(-1.0812, +1.9153, -2.5240)
  shell 1 (Co): Tr N=7.8379  μ_S=(+0.0009, -0.0016, +0.0020)  μ_L=(+0.0001, -0.0001, +0.0001)  μ=(+0.0010, -0.0016, +0.0022)
  shell 2 (Fe): Tr N=6.3121  μ_S=(+1.0715, -1.8908, +2.4941)  μ_L=(+0.0097, -0.0245, +0.0299)  μ=(+1.0812, -1.9153, +2.5240)
  shell 3 (Co): Tr N=7.8379  μ_S=(-0.0009, +0.0016, -0.0020)  μ_L=(-0.0001, +0.0001, -0.0001)  μ=(-0.0010, +0.0016, -0.0022)

Our DFT code, high-frequency dielectric response in HSE06, polymorph F1
The run left the spins that it started with, so it sets no share of exact exchange, and the final method is HSE06+D4.

On the structure relaxed in HSE06+D4, polymorph F1 (96 atoms, P1, 22.765 Å³ an atom). The gaps are between the points of a coarse k-mesh, and so are upper limits
method and order          E (eV)         gap (eV)  net moment (μB)  moments (μB)
HSE06+D4, lowest order    -213587.51333  2.155     0.0              Fe +2.28,-2.28 Co +0.00,-0.00
HSE06+D4, parallel spins  -213587.51333  2.149     6.0              Fe +2.28,+2.28 Co +0.00,+0.00
runs in which some moments turned over or changed size, to under a third, and which so ended in another state than they started in: that relaxation

The lowest order's own cell after that relaxation, and its moments over 0.3 μB, polymorph F1. Some moments turned over or were lost in that relaxation, so this is no longer the lowest order
a = -10.8892  -0.0375  -0.0014  (Å; length 10.889)
b =   5.2384   4.3026  -9.0424  (Å; length 11.301)
c =  -2.5097 -18.0348  -8.7969  (Å; length 20.222)
element  fractional position   moment (μB)
Fe       0.9653 0.9545 0.3486  +2.28
Fe       0.4653 0.4545 0.8486  -2.28

Our DFT code, HSE06+D4, polymorph F1: the lowest order once more, with slower mixing and whole bands filled, since none of the final hybrid runs ended in it. It is on the structure that r²SCAN+U+D4 relaxed, at 500 eV and on a 2×1×1 k-mesh
Crystal: 96 atoms, lattice volume = 2230.724 Å³
Magnetization: 0.0000 μB (229.0000 up, 229.0000 down)
Absolute magnetization: 7.2170 μB (∫|ρ↑−ρ↓|, with the PAW one-centre terms)
E sigma→0 (E₀):  -213587.303163 eV
gap on that mesh (eV): 2.181
element  moment in r²SCAN+U (μB)  in HSE06 (μB)
Fe       +2.67                    +2.40
Co       +0.47                    +0.00
Fe       -2.67                    -2.40
Co       -0.47                    -0.00
runs in which some moments turned over or changed size, to under a third, and which so ended in another state than they started in: this one

### Limits

An order is the lowest only among the collinear ones that were tried, and on the one state of the open shells that they started from. Any temperature is for classical spins with fitted couplings. For an open f shell that isn't half filled, those leave out the shell's large anisotropy, and the temperature is no prediction.

## Charges and bonding of Cs16ScGaFeCoH28 in polymorph F1

Values are for ordering F1-1 (P1) alone. It stands for 94% of this polymorph's weight at 300 K, which includes any orderings that have no DFT of their own.

Bader's analysis divides space at the surfaces across which the electron density has no gradient, so that each nucleus has a basin. The basins were found in the density of all electrons, rebuilt from the projector-augmented waves, with the weights of Yu and Trinkle in critic2. The smooth valence density was then added up in them, since a grid can't resolve the cusps at the nuclei.

The cell has 48 atoms, and these vectors in Å, which fix the axes x, y and z and all fractional coordinates: a₁ = (10.9020, 0.0192, 0.0082); a₂ = (-1.5139, 11.0419, -0.0258); a₃ = (-5.2221, -4.5140, 8.9820). The density is that of r²SCAN+rVV10 in VASP at 600 eV, on a 2×2×2 mesh of k-points, and is tabulated on a grid of 192×192×192 points. A Hubbard U − J of 1.5 eV on the d shell of Fe is added, as calculated in VASP for this composition, chosen within the range tried to match HSE06's moment, and the structure is kept as it was relaxed, without a U and with the relaxation's own spins. The spins are parallel, as in the relaxation, which need not be the lowest order.

```
       N       E                     dE             d eps       ncg     rms          rms(c)
DAV:   1     0.309120116568E+04    0.30912E+04   -0.87903E+04  5592   0.153E+03
DAV:   2     0.182072699774E+03   -0.29091E+04   -0.27226E+04  8352   0.691E+02
DAV:   3    -0.547563150941E+03   -0.72964E+03   -0.69802E+03 10104   0.387E+02
DAV:   4    -0.655738504812E+03   -0.10818E+03   -0.10662E+03 10184   0.176E+02
DAV:   5    -0.667522786436E+03   -0.11784E+02   -0.11654E+02 10192   0.666E+01
DAV:   6    -0.669091853213E+03   -0.15691E+01   -0.15507E+01 10208   0.235E+01    0.455E+01
DAV:   7    -0.596570013940E+03    0.72522E+02   -0.11834E+02  9232   0.116E+02    0.278E+01
DAV:   8    -0.590074574969E+03    0.64954E+01   -0.16890E+01 10112   0.674E+01    0.229E+01
DAV:   9    -0.581741706767E+03    0.83329E+01   -0.39297E+01  9272   0.315E+01    0.154E+01
DAV:  10    -0.581555676425E+03    0.18603E+00   -0.10758E+01  9544   0.240E+01    0.106E+01
DAV:  11    -0.581553605134E+03    0.20713E-02   -0.12688E+00  9848   0.623E+00    0.724E+00
DAV:  12    -0.581602421184E+03   -0.48816E-01   -0.88320E-01  9104   0.469E+00    0.241E+00
DAV:  13    -0.581607865108E+03   -0.54439E-02   -0.28372E-01  9728   0.422E+00    0.158E+00
DAV:  14    -0.581593580393E+03    0.14285E-01   -0.99722E-02 10016   0.206E+00    0.936E-01
DAV:  15    -0.581592105736E+03    0.14747E-02   -0.27706E-02  9920   0.759E-01    0.977E-01
DAV:  16    -0.581593211180E+03   -0.11054E-02   -0.53277E-03  9888   0.338E-01    0.126E+00
DAV:  17    -0.581592998133E+03    0.21305E-03   -0.11425E-02  8800   0.715E-01    0.541E-01
DAV:  18    -0.581592626601E+03    0.37153E-03   -0.54320E-03  9800   0.407E-01    0.433E-01
DAV:  19    -0.581592725936E+03   -0.99335E-04   -0.85555E-04  9952   0.129E-01    0.463E-01
DAV:  20    -0.581592820371E+03   -0.94435E-04   -0.59453E-04  8624   0.142E-01    0.393E-01
DAV:  21    -0.581593132814E+03   -0.31244E-03   -0.22774E-03  9152   0.279E-01    0.121E-01
DAV:  22    -0.581593261564E+03   -0.12875E-03   -0.50247E-04  7008   0.113E-01    0.899E-02
DAV:  23    -0.581593374961E+03   -0.11340E-03   -0.27890E-04  6512   0.118E-01    0.700E-02
DAV:  24    -0.581593804706E+03   -0.42974E-03   -0.39549E-03  7096   0.351E-01    0.909E-02
DAV:  25    -0.581594034493E+03   -0.22979E-03   -0.15441E-03  7952   0.214E-01    0.114E-01
DAV:  26    -0.581594091214E+03   -0.56721E-04   -0.21140E-04  6112   0.926E-02    0.992E-02
DAV:  27    -0.581594185691E+03   -0.94477E-04   -0.89135E-04  6672   0.171E-01    0.874E-02
DAV:  28    -0.581594286339E+03   -0.10065E-03   -0.16536E-03  6768   0.225E-01    0.671E-02
DAV:  29    -0.581594344893E+03   -0.58554E-04   -0.46357E-04  6624   0.125E-01    0.358E-02
DAV:  30    -0.581594370114E+03   -0.25221E-04   -0.33399E-04  6192   0.117E-01    0.271E-02
DAV:  31    -0.581594384716E+03   -0.14602E-04   -0.10563E-04  5520   0.756E-02    0.139E-02
DAV:  32    -0.581594390875E+03   -0.61584E-05   -0.97385E-05  5488   0.704E-02
   1 F= -.58159439E+03 E0= -.58159439E+03  d E =-.909484E-35  mag=     1.0000
```

This is critic2's table, with the atoms in order of atomic number. Volumes are in bohr³, each of 0.14818 Å³. The last column has the valence electrons in each basin, and the columns cp, ncp and mult, which label the sites, aren't used. Nor are Pop and Lap, the sums of the whole density and its Laplacian, which the cusps spoil.

```
* Integrated atomic properties
# Integrable properties 1 to 4
# Id   cp   ncp   Name  Z   mult     Volume            Pop             Lap          electrons
  1    1    1      H    1   --   8.55232761E+01  1.68201684E+00 -1.00749928E+01  1.68201256E+00
  2    2    2      H    1   --   6.98327684E+01  1.52266907E+00 -1.60574029E+00  1.52265885E+00
  3    3    3      H    1   --   1.35295239E+02  1.75588985E+00  9.00847833E+00  1.75588015E+00
  4    4    4      H    1   --   9.07197181E+01  1.67305365E+00  4.48352592E+00  1.67305014E+00
  5    5    5      H    1   --   1.36061817E+02  1.74522550E+00  5.62231220E+00  1.74520131E+00
  6    6    6      H    1   --   1.16762506E+02  1.73920600E+00  4.14014521E+00  1.73918845E+00
  7    7    7      H    1   --   7.07713554E+01  1.43254442E+00 -1.02497121E-01  1.43253714E+00
  8    8    8      H    1   --   1.53504591E+02  1.75494191E+00 -1.84791608E+01  1.75490707E+00
  9    9    9      H    1   --   6.26050410E+01  1.43057186E+00 -1.22498796E+00  1.43059204E+00
  10   10   10     H    1   --   1.03814456E+02  1.69596471E+00 -5.09744008E-01  1.69597665E+00
  11   11   11     H    1   --   5.34698648E+01  1.44068028E+00  7.57432648E+00  1.44069730E+00
  12   12   12     H    1   --   6.86720992E+01  1.42239087E+00  2.04364551E+00  1.42237997E+00
  13   13   13     H    1   --   9.66372740E+01  1.47458726E+00 -3.21603216E-01  1.47394040E+00
  14   14   14     H    1   --   8.96209555E+01  1.45835676E+00  9.02744975E-01  1.45834604E+00
  15   15   15     H    1   --   1.03553484E+02  1.45489166E+00 -1.28250802E+01  1.45426900E+00
  16   16   16     H    1   --   5.59814414E+01  1.43992803E+00 -6.26863882E+00  1.43994861E+00
  17   17   17     H    1   --   8.96905163E+01  1.44167102E+00  1.84298727E+00  1.44101430E+00
  18   18   18     H    1   --   1.27641052E+02  1.74306751E+00 -8.19948567E+00  1.74304567E+00
  19   19   19     H    1   --   1.26162704E+02  1.74589239E+00  1.25249339E+01  1.74587660E+00
  20   20   20     H    1   --   8.98668942E+01  1.68937606E+00  7.49800737E+00  1.68937159E+00
  21   21   21     H    1   --   6.39002139E+01  1.49036769E+00 -8.66869916E+00  1.49035714E+00
  22   22   22     H    1   --   9.73635394E+01  1.45895876E+00 -1.47538453E-01  1.45831290E+00
  23   23   23     H    1   --   7.66457522E+01  1.52735970E+00  3.51616479E-01  1.52734133E+00
  24   24   24     H    1   --   1.25650342E+02  1.73676567E+00 -7.05699343E-01  1.73673328E+00
  25   25   25     H    1   --   8.27348733E+01  1.51609958E+00  2.08042482E+00  1.51610805E+00
  26   26   26     H    1   --   8.13640119E+01  1.50656081E+00  4.85864470E+00  1.50657781E+00
  27   27   27     H    1   --   1.02023053E+02  1.68998631E+00  1.13032842E-01  1.68999411E+00
  28   28   28     H    1   --   7.49563071E+01  1.49477167E+00 -5.48964017E+00  1.49475930E+00
  29   29   29     Sc   21  --   7.33330399E+01  1.90780079E+01 -1.74512720E+00  9.17311656E+00
  30   30   30     Fe   26  --   8.09358540E+01  2.45719297E+01 -1.34346155E+00  1.52721327E+01
  31   31   31     Co   27  --   8.10378801E+01  2.59621405E+01  4.38360938E-01  1.66201482E+01
  32   32   32     Ga   31  --   1.23012301E+02  2.90589198E+01  6.98141968E-01  1.20309728E+01
  33   33   33     Cs   55  --   2.74892843E+02  5.26207907E+01 -4.18568551E+00  8.22865689E+00
  34   34   34     Cs   55  --   2.98757709E+02  5.26237427E+01 -2.03818812E+00  8.23417192E+00
  35   35   35     Cs   55  --   2.71670646E+02  6.91001678E+01 -1.82331985E+01  8.24607000E+00
  36   36   36     Cs   55  --   2.58820612E+02  7.43026519E+01  1.50506583E+01  8.23799206E+00
  37   37   37     Cs   55  --   2.48606462E+02  5.40008094E+01  2.20921321E+00  8.26916729E+00
  38   38   38     Cs   55  --   2.83491024E+02  5.25649458E+01 -1.12230200E+01  8.22438899E+00
  39   39   39     Cs   55  --   2.41728994E+02  5.31980372E+01  1.56343727E+01  8.24890647E+00
  40   40   40     Cs   55  --   2.83471166E+02  5.36181397E+01 -7.72054360E+00  8.21645461E+00
  41   41   41     Cs   55  --   2.74044776E+02  5.26370726E+01  1.46204172E+01  8.24009487E+00
  42   42   42     Cs   55  --   2.58940052E+02  5.58620657E+01  3.92484645E+00  8.23941640E+00
  43   43   43     Cs   55  --   2.60470829E+02  5.26503803E+01  1.18686498E+01  8.23981501E+00
  44   44   44     Cs   55  --   2.68067030E+02  7.10516735E+01 -2.84659107E+00  8.21861544E+00
  45   45   45     Cs   55  --   2.75470300E+02  5.28215568E+01  2.94342612E+00  8.22165672E+00
  46   46   46     Cs   55  --   2.62741118E+02  5.26636210E+01 -2.05224953E+00  8.23190770E+00
  47   47   47     Cs   55  --   2.65009411E+02  5.31943163E+01  2.00146645E+00  8.22279251E+00
  48   48   48     Cs   55  --   2.78102566E+02  5.72683270E+01 -6.42280602E+00  8.22244412E+00
------------------------------------------------------------------------------------------------
  Sum                            7.29342976E+03  1.05301309E+03  5.82200954E-11  2.28999999E+02
```

critic2 took 33.2 s, reading the grids included, with 16 threads (AMD EPYC).

The basins hold 229.000 of the cell's 229 valence electrons, and fill 1080.77 of its 1080.77 Å³. An atom's charge is the valence count that the calculation gives it, less the electrons N in its basin. Its radius is that of a sphere of the basin's volume.

The moments are sums of VASP's spin density in soft-edged spheres round the atoms, as large as can be without overlapping (radii Fe 0.72 Å). They miss the spin between the spheres, so they can lie below VASP's projected moments.

| Site | Atoms | Fractional position | Valence | N | Charge (e) | Volume (Å³) | Radius (Å) | Moment in a sphere (μB) |
| --- | --- | --- | --- | --- | --- | --- | --- | --- |
| Cs1 | 1 | 0.357 0.389 0.672 | 9 | 8.229 | +0.771 | 40.73 | 2.13 | 0.00 |
| Cs2 | 1 | 0.018 0.342 0.253 | 9 | 8.234 | +0.766 | 44.27 | 2.19 | 0.00 |
| Cs3 | 1 | 0.917 0.589 0.522 | 9 | 8.246 | +0.754 | 40.26 | 2.13 | 0.00 |
| Cs4 | 1 | 0.953 0.598 0.021 | 9 | 8.238 | +0.762 | 38.35 | 2.09 | 0.00 |
| Cs5 | 1 | 0.355 0.697 0.327 | 9 | 8.269 | +0.731 | 36.84 | 2.06 | 0.00 |
| Cs6 | 1 | 0.660 0.613 0.147 | 9 | 8.224 | +0.776 | 42.01 | 2.16 | 0.00 |
| Cs7 | 1 | 0.671 0.628 0.691 | 9 | 8.249 | +0.751 | 35.82 | 2.04 | 0.00 |
| Cs8 | 1 | 0.436 0.360 0.254 | 9 | 8.216 | +0.784 | 42.01 | 2.16 | 0.00 |
| Cs9 | 1 | 0.044 0.358 0.768 | 9 | 8.240 | +0.760 | 40.61 | 2.13 | 0.00 |
| Cs10 | 1 | 0.374 0.816 0.052 | 9 | 8.239 | +0.761 | 38.37 | 2.09 | 0.00 |
| Cs11 | 1 | 0.068 0.982 0.045 | 9 | 8.240 | +0.760 | 38.60 | 2.10 | 0.00 |
| Cs12 | 1 | 0.589 0.161 0.906 | 9 | 8.219 | +0.781 | 39.72 | 2.12 | 0.00 |
| Cs13 | 1 | 0.746 0.979 0.661 | 9 | 8.222 | +0.778 | 40.82 | 2.14 | 0.00 |
| Cs14 | 1 | 0.718 0.147 0.320 | 9 | 8.232 | +0.768 | 38.93 | 2.10 | 0.00 |
| Cs15 | 1 | 0.330 0.783 0.668 | 9 | 8.223 | +0.777 | 39.27 | 2.11 | 0.00 |
| Cs16 | 1 | 0.046 0.953 0.374 | 9 | 8.222 | +0.778 | 41.21 | 2.14 | 0.00 |
| Sc | 1 | 0.434 0.083 0.434 | 11 | 9.173 | +1.827 | 10.87 | 1.37 | 0.00 |
| Ga | 1 | 0.172 0.061 0.794 | 13 | 12.031 | +0.969 | 18.23 | 1.63 | 0.00 |
| Fe | 1 | 0.697 0.882 0.008 | 16 | 15.272 | +0.728 | 11.99 | 1.42 | +0.91 |
| Co | 1 | 0.664 0.298 0.675 | 17 | 16.620 | +0.380 | 12.01 | 1.42 | 0.00 |
| H1 | 1 | 0.251 0.908 0.264 | 1 | 1.682 | -0.682 | 12.67 | 1.45 | 0.00 |
| H2 | 1 | 0.824 0.813 0.032 | 1 | 1.523 | -0.523 | 10.35 | 1.35 | -0.01 |
| H3 | 1 | 0.031 0.651 0.334 | 1 | 1.756 | -0.756 | 20.05 | 1.69 | 0.00 |
| H4 | 1 | 0.532 0.952 0.377 | 1 | 1.673 | -0.673 | 13.44 | 1.48 | 0.00 |
| H5 | 1 | 0.036 0.698 0.847 | 1 | 1.745 | -0.745 | 20.16 | 1.69 | 0.00 |
| H6 | 1 | 0.337 0.522 0.472 | 1 | 1.739 | -0.739 | 17.30 | 1.60 | 0.00 |
| H7 | 1 | 0.658 0.414 0.793 | 1 | 1.433 | -0.433 | 10.49 | 1.36 | 0.00 |
| H8 | 1 | 0.332 0.520 0.044 | 1 | 1.755 | -0.755 | 22.75 | 1.76 | 0.00 |
| H9 | 1 | 0.541 0.309 0.542 | 1 | 1.431 | -0.431 | 9.28 | 1.30 | 0.00 |
| H10 | 1 | 0.261 0.154 0.387 | 1 | 1.696 | -0.696 | 15.38 | 1.54 | 0.00 |
| H11 | 1 | 0.543 0.199 0.664 | 1 | 1.441 | -0.441 | 7.92 | 1.24 | 0.00 |
| H12 | 1 | 0.779 0.404 0.684 | 1 | 1.422 | -0.422 | 10.18 | 1.34 | 0.00 |
| H13 | 1 | 0.109 0.145 0.883 | 1 | 1.474 | -0.474 | 14.32 | 1.51 | 0.00 |
| H14 | 1 | 0.790 0.286 0.809 | 1 | 1.458 | -0.458 | 13.28 | 1.47 | 0.00 |
| H15 | 1 | 0.040 0.927 0.654 | 1 | 1.454 | -0.454 | 15.34 | 1.54 | 0.00 |
| H16 | 1 | 0.675 0.181 0.564 | 1 | 1.440 | -0.440 | 8.30 | 1.26 | 0.00 |
| H17 | 1 | 0.299 0.023 0.900 | 1 | 1.441 | -0.441 | 13.29 | 1.47 | 0.00 |
| H18 | 1 | 0.656 0.676 0.436 | 1 | 1.743 | -0.743 | 18.91 | 1.65 | 0.00 |
| H19 | 1 | 0.702 0.366 0.212 | 1 | 1.746 | -0.746 | 18.70 | 1.65 | 0.00 |
| H20 | 1 | 0.412 0.098 0.253 | 1 | 1.689 | -0.689 | 13.32 | 1.47 | 0.00 |
| H21 | 1 | 0.571 0.946 0.989 | 1 | 1.490 | -0.490 | 9.47 | 1.31 | -0.01 |
| H22 | 1 | 0.233 0.150 0.736 | 1 | 1.458 | -0.458 | 14.43 | 1.51 | 0.00 |
| H23 | 1 | 0.675 0.899 0.862 | 1 | 1.527 | -0.527 | 11.36 | 1.39 | -0.01 |
| H24 | 1 | 0.034 0.349 0.510 | 1 | 1.737 | -0.737 | 18.62 | 1.64 | 0.00 |
| H25 | 1 | 0.566 0.734 0.910 | 1 | 1.516 | -0.516 | 12.26 | 1.43 | -0.01 |
| H26 | 1 | 0.830 0.028 0.109 | 1 | 1.507 | -0.507 | 12.06 | 1.42 | -0.01 |
| H27 | 1 | 0.406 0.971 0.543 | 1 | 1.690 | -0.690 | 15.12 | 1.53 | 0.00 |
| H28 | 1 | 0.715 0.877 0.155 | 1 | 1.495 | -0.495 | 11.11 | 1.38 | -0.01 |

For an error bar the charges were found again in r²SCAN+U with lighter settings: 500 eV, a 1×1×1 mesh, a grid of 150×160×160 points and no rVV10.

```
* Integrated atomic properties
# Integrable properties 1 to 4
# Id   cp   ncp   Name  Z   mult     Volume            Pop             Lap          electrons
  1    1    1      H    1   --   8.55788173E+01  1.68495787E+00  2.58231696E+00  1.68547972E+00
  2    2    2      H    1   --   6.95718805E+01  1.51873885E+00  1.35187847E-01  1.51885850E+00
  3    3    3      H    1   --   1.35509362E+02  1.75829646E+00 -8.55876500E-04  1.75856080E+00
  4    4    4      H    1   --   9.09365049E+01  1.67539488E+00  6.87853955E-01  1.67581062E+00
  5    5    5      H    1   --   1.36288205E+02  1.74884003E+00  1.23747194E-01  1.74911566E+00
  6    6    6      H    1   --   1.16784779E+02  1.74146969E+00  3.88975085E+00  1.74177200E+00
  7    7    7      H    1   --   7.06308850E+01  1.43274982E+00 -2.36095600E+00  1.43280936E+00
  8    8    8      H    1   --   1.53541133E+02  1.75731000E+00  2.41835880E+00  1.75754487E+00
  9    9    9      H    1   --   6.26953216E+01  1.42972112E+00  4.35752928E-01  1.42959875E+00
  10   10   10     H    1   --   1.03672411E+02  1.69794827E+00 -4.44102902E-01  1.69839295E+00
  11   11   11     H    1   --   5.35524301E+01  1.44020976E+00 -9.01161539E-01  1.44005978E+00
  12   12   12     H    1   --   6.86589847E+01  1.42059208E+00 -5.03283186E-01  1.42061201E+00
  13   13   13     H    1   --   9.64855085E+01  1.47108454E+00  2.41913503E+00  1.47060664E+00
  14   14   14     H    1   --   8.96973686E+01  1.45903794E+00  6.40290071E-01  1.45905007E+00
  15   15   15     H    1   --   1.03345638E+02  1.45185004E+00 -1.13457379E+01  1.45138440E+00
  16   16   16     H    1   --   5.59406956E+01  1.43945286E+00  3.67971411E+00  1.43926077E+00
  17   17   17     H    1   --   8.95032260E+01  1.43774061E+00 -1.25378300E+01  1.43725744E+00
  18   18   18     H    1   --   1.27553000E+02  1.74322632E+00  4.46326049E+00  1.74348991E+00
  19   19   19     H    1   --   1.25882171E+02  1.74246127E+00 -3.55395231E+00  1.74269404E+00
  20   20   20     H    1   --   8.98923376E+01  1.69296978E+00 -5.35695191E+00  1.69345485E+00
  21   21   21     H    1   --   6.37475211E+01  1.48697152E+00  2.06256976E+00  1.48701197E+00
  22   22   22     H    1   --   9.73014611E+01  1.45606713E+00 -7.03192246E-01  1.45556566E+00
  23   23   23     H    1   --   7.68016164E+01  1.52930718E+00 -3.08858646E+00  1.52906822E+00
  24   24   24     H    1   --   1.25141706E+02  1.73164098E+00  8.03202723E+00  1.73185677E+00
  25   25   25     H    1   --   8.30269019E+01  1.51782822E+00  5.82089865E-01  1.51762032E+00
  26   26   26     H    1   --   8.14105391E+01  1.50753141E+00 -3.16107004E+01  1.50726891E+00
  27   27   27     H    1   --   1.02365164E+02  1.69390412E+00  3.12844663E-02  1.69439734E+00
  28   28   28     H    1   --   7.48253356E+01  1.49585388E+00  4.37002001E+00  1.49557390E+00
  29   29   29     Sc   21  --   7.35038319E+01  1.91711756E+01 -9.16638394E-01  9.17260096E+00
  30   30   30     Fe   26  --   8.11540252E+01  2.43996343E+01 -3.09992214E-01  1.52845280E+01
  31   31   31     Co   27  --   8.12819145E+01  2.57773441E+01 -9.94980968E-01  1.66343532E+01
  32   32   32     Ga   31  --   1.23619466E+02  2.96862846E+01 -9.76659478E+00  1.20461868E+01
  33   33   33     Cs   55  --   2.74758478E+02  5.25362200E+01 -1.11418991E+00  8.22521100E+00
  34   34   34     Cs   55  --   2.99254830E+02  5.23602193E+01  1.53106273E+00  8.23450680E+00
  35   35   35     Cs   55  --   2.71497944E+02  5.24659471E+01  1.05649796E+00  8.24202224E+00
  36   36   36     Cs   55  --   2.58793317E+02  5.24512553E+01 -1.19835522E+01  8.23666816E+00
  37   37   37     Cs   55  --   2.48594844E+02  5.26489618E+01 -1.13550265E+01  8.26854226E+00
  38   38   38     Cs   55  --   2.83574366E+02  5.26559309E+01  1.54035552E+00  8.21981120E+00
  39   39   39     Cs   55  --   2.41707884E+02  5.24643348E+01 -2.38173655E+00  8.24700182E+00
  40   40   40     Cs   55  --   2.83683706E+02  5.21449476E+01  4.12038976E+00  8.21306992E+00
  41   41   41     Cs   55  --   2.74247506E+02  5.22442646E+01 -4.41590535E+00  8.23889356E+00
  42   42   42     Cs   55  --   2.58490123E+02  5.24943450E+01 -2.45319806E+00  8.23588522E+00
  43   43   43     Cs   55  --   2.60074318E+02  6.33453891E+01  2.39714106E+01  8.23577968E+00
  44   44   44     Cs   55  --   2.68244317E+02  5.24063192E+01 -2.07530305E+00  8.21639033E+00
  45   45   45     Cs   55  --   2.75082668E+02  5.25949587E+01  6.91016965E+00  8.21588648E+00
  46   46   46     Cs   55  --   2.62725550E+02  5.20358401E+01  4.90931619E-01  8.22999088E+00
  47   47   47     Cs   55  --   2.64844296E+02  5.20628379E+01  2.64277635E+00  8.21974982E+00
  48   48   48     Cs   55  --   2.77955468E+02  5.27601540E+01  4.13574750E+01  8.21874507E+00
------------------------------------------------------------------------------------------------
  Sum                            7.29342976E+03  9.92869520E+02 -3.56052965E-11  2.29000000E+02
```

critic2 took 14.2 s, reading the grids included, with 16 threads (AMD EPYC).

Then they were found with those settings in the hybrid HSE06, with no U.

```
       N       E                     dE             d eps       ncg     rms          rms(c)
DAV:   1    -0.195825098203E+03   -0.19583E+03   -0.56994E+00   976   0.137E+01    0.357E+01
DAV:   2    -0.195894452252E+03   -0.69354E-01   -0.45839E-01  1248   0.451E+00    0.412E+01
DAV:   3    -0.195893679603E+03    0.77265E-03   -0.36213E-02  1024   0.120E+00    0.317E+01
DAV:   4    -0.195892217394E+03    0.14622E-02   -0.14773E-02  1136   0.106E+00    0.254E+01
DAV:   5    -0.195892330267E+03   -0.11287E-03   -0.42939E-03   752   0.370E-01    0.192E+01
DAV:   6    -0.195892479744E+03   -0.14948E-03   -0.15581E-03   640   0.466E-01    0.146E+01
DAV:   7    -0.195892645000E+03   -0.16526E-03   -0.12088E-03   576   0.329E-01    0.110E+01
DAV:   8    -0.195892768785E+03   -0.12378E-03   -0.69784E-04   480   0.356E-01    0.833E+00
DAV:   9    -0.195892930647E+03   -0.16186E-03   -0.11878E-03   512   0.300E-01    0.629E+00
DAV:  10    -0.195893136430E+03   -0.20578E-03   -0.14022E-03   528   0.317E-01    0.486E+00
DAV:  11    -0.195893270470E+03   -0.13404E-03   -0.58625E-04   464   0.252E-01    0.369E+00
DAV:  12    -0.195893357896E+03   -0.87426E-04   -0.36923E-04   416   0.251E-01    0.284E+00
DAV:  13    -0.195893420721E+03   -0.62825E-04   -0.32036E-04   416   0.216E-01    0.216E+00
DAV:  14    -0.195893476579E+03   -0.55858E-04   -0.34952E-04   448   0.215E-01
   1 F= -.19589348E+03 E0= -.19589348E+03  d E =-.943920E-18  mag=     1.0000
```

```
* Integrated atomic properties
# Integrable properties 1 to 4
# Id   cp   ncp   Name  Z   mult     Volume            Pop             Lap          electrons
  1    1    1      H    1   --   8.57037696E+01  1.68571155E+00  2.35683017E+00  1.68552742E+00
  2    2    2      H    1   --   6.94344399E+01  1.51071051E+00  2.59142176E-01  1.51061880E+00
  3    3    3      H    1   --   1.35905152E+02  1.75474619E+00  3.40489274E-01  1.75473467E+00
  4    4    4      H    1   --   9.10277459E+01  1.67856832E+00  1.43577719E+00  1.67843125E+00
  5    5    5      H    1   --   1.36575448E+02  1.74567275E+00  1.59061592E-02  1.74554902E+00
  6    6    6      H    1   --   1.17044663E+02  1.73708676E+00  3.41612450E+00  1.73696133E+00
  7    7    7      H    1   --   7.08178780E+01  1.43314096E+00 -2.26605706E+00  1.43294505E+00
  8    8    8      H    1   --   1.53816930E+02  1.75407164E+00  1.98976235E+00  1.75413625E+00
  9    9    9      H    1   --   6.26875856E+01  1.43021748E+00  4.31924557E-01  1.43007437E+00
  10   10   10     H    1   --   1.03772978E+02  1.69955323E+00 -4.36923204E-01  1.69947851E+00
  11   11   11     H    1   --   5.35562223E+01  1.44048142E+00 -9.95718766E-01  1.44032611E+00
  12   12   12     H    1   --   6.88081161E+01  1.42063777E+00 -4.92960766E-01  1.42046647E+00
  13   13   13     H    1   --   9.71225109E+01  1.47714942E+00  1.88717983E+00  1.47684703E+00
  14   14   14     H    1   --   9.00573029E+01  1.46005763E+00  7.52221316E-01  1.45990736E+00
  15   15   15     H    1   --   1.04181649E+02  1.45954286E+00 -1.19014320E+01  1.45927558E+00
  16   16   16     H    1   --   5.59216983E+01  1.43896056E+00  3.66738943E+00  1.43878993E+00
  17   17   17     H    1   --   9.02698924E+01  1.44483503E+00 -1.32291580E+01  1.44445812E+00
  18   18   18     H    1   --   1.27778596E+02  1.73970996E+00  4.75697368E+00  1.73958443E+00
  19   19   19     H    1   --   1.26125842E+02  1.73849666E+00 -3.71922640E+00  1.73841232E+00
  20   20   20     H    1   --   9.00491076E+01  1.69489279E+00 -5.02357317E+00  1.69474600E+00
  21   21   21     H    1   --   6.36576228E+01  1.47982168E+00  2.09246169E+00  1.47972053E+00
  22   22   22     H    1   --   9.81022554E+01  1.46289275E+00 -6.60872925E-01  1.46255809E+00
  23   23   23     H    1   --   7.66676858E+01  1.52110386E+00 -2.89854885E+00  1.52085241E+00
  24   24   24     H    1   --   1.25440790E+02  1.72920379E+00  8.97251492E+00  1.72911044E+00
  25   25   25     H    1   --   8.28148909E+01  1.50934340E+00  4.85204901E-01  1.50923013E+00
  26   26   26     H    1   --   8.11912631E+01  1.49893947E+00 -3.07511234E+01  1.49881471E+00
  27   27   27     H    1   --   1.02572062E+02  1.69598955E+00 -2.11773125E-01  1.69585662E+00
  28   28   28     H    1   --   7.46252791E+01  1.48815726E+00  3.75991731E+00  1.48802161E+00
  29   29   29     Sc   21  --   7.34066583E+01  1.91401741E+01 -1.11432454E+00  9.14238173E+00
  30   30   30     Fe   26  --   8.28495715E+01  2.44497414E+01 -2.33721122E-01  1.53328418E+01
  31   31   31     Co   27  --   8.15321774E+01  2.57969847E+01 -7.97849814E-01  1.66517973E+01
  32   32   32     Ga   31  --   1.21398902E+02  2.96537982E+01 -8.46409870E+00  1.20147944E+01
  33   33   33     Cs   55  --   2.74455243E+02  5.25371393E+01 -9.63441955E-01  8.22680114E+00
  34   34   34     Cs   55  --   2.99156651E+02  5.23607483E+01  7.43850505E-01  8.23647881E+00
  35   35   35     Cs   55  --   2.71286630E+02  5.24703680E+01  1.07198295E+00  8.24713246E+00
  36   36   36     Cs   55  --   2.58456996E+02  5.24522408E+01 -1.12772252E+01  8.23783625E+00
  37   37   37     Cs   55  --   2.48249753E+02  5.26539305E+01 -1.14149720E+01  8.27344847E+00
  38   38   38     Cs   55  --   2.83398239E+02  5.26575115E+01  1.84953887E+00  8.22244379E+00
  39   39   39     Cs   55  --   2.41205905E+02  5.24661515E+01 -3.07525246E+00  8.24844122E+00
  40   40   40     Cs   55  --   2.83409159E+02  5.21468049E+01  3.81576944E+00  8.21560753E+00
  41   41   41     Cs   55  --   2.73812627E+02  5.22457591E+01 -4.77086132E+00  8.24082832E+00
  42   42   42     Cs   55  --   2.58154531E+02  5.24964185E+01 -2.40894353E+00  8.23806031E+00
  43   43   43     Cs   55  --   2.59664965E+02  6.33469186E+01  2.33498732E+01  8.23762502E+00
  44   44   44     Cs   55  --   2.67873481E+02  5.24063035E+01 -2.07686330E+00  8.21698943E+00
  45   45   45     Cs   55  --   2.74845131E+02  5.25953092E+01  6.46215005E+00  8.21684522E+00
  46   46   46     Cs   55  --   2.62427730E+02  5.20389879E+01  3.05789451E-01  8.23306227E+00
  47   47   47     Cs   55  --   2.64522379E+02  5.20630099E+01  3.06367712E+00  8.22080618E+00
  48   48   48     Cs   55  --   2.77593653E+02  5.27613198E+01  4.19024705E+01  8.22034342E+00
------------------------------------------------------------------------------------------------
  Sum                            7.29342976E+03  9.92869315E+02 -2.17212914E-11  2.29000000E+02
```

The error bar is the root of the sum of the squares of the two changes in each element's mean. It covers the settings and the choice between these two functionals, and not the choice of how to divide space.

| Element | First run (e) | Lighter settings (e) | HSE06 (e) | ± |
| --- | --- | --- | --- | --- |
| Cs | +0.766 | +0.769 | +0.767 | 0.004 |
| Sc | +1.827 | +1.827 | +1.858 | 0.030 |
| Ga | +0.969 | +0.954 | +0.985 | 0.035 |
| Fe | +0.728 | +0.716 | +0.667 | 0.050 |
| Co | +0.380 | +0.366 | +0.348 | 0.023 |
| H | -0.577 | -0.577 | -0.576 | 0.001 |

Hirshfeld's rule divides space otherwise. It shares the density at each point among the atoms in proportion to their free, neutral densities, and usually gives smaller charges. Here it was applied to the smooth valence density of the first run.

```
* Integrated atomic properties
# Integrable properties 1 to 4
# Id   cp   ncp   Name  Z   mult     Volume            Pop             Lap          electrons
  1    1    1      H    1   --   4.90284162E+01  1.23553548E+00 -2.65209299E-01  1.23382753E+00
  2    2    2      H    1   --   4.30243673E+01  1.17550575E+00  1.15735293E-01  1.17584097E+00
  3    3    3      H    1   --   6.97855551E+01  1.30330069E+00 -4.01749588E-01  1.30230794E+00
  4    4    4      H    1   --   4.93852183E+01  1.23135418E+00 -2.44962527E-01  1.22953976E+00
  5    5    5      H    1   --   6.82234796E+01  1.30449181E+00 -3.85143602E-01  1.30327326E+00
  6    6    6      H    1   --   6.38526595E+01  1.31064754E+00 -3.68356446E-01  1.30921032E+00
  7    7    7      H    1   --   4.31165963E+01  1.15087164E+00  2.56246442E-01  1.15106755E+00
  8    8    8      H    1   --   7.22590381E+01  1.31016232E+00 -3.91158000E-01  1.30905092E+00
  9    9    9      H    1   --   3.88470832E+01  1.11054658E+00  2.64433641E-01  1.11111077E+00
  10   10   10     H    1   --   5.40787355E+01  1.22835135E+00 -2.98667219E-01  1.22697007E+00
  11   11   11     H    1   --   3.51607092E+01  1.12973590E+00  3.40707541E-01  1.12994866E+00
  12   12   12     H    1   --   4.25739146E+01  1.14613351E+00  2.71733402E-01  1.14637058E+00
  13   13   13     H    1   --   5.52781973E+01  1.13427739E+00  1.04795439E-01  1.12747581E+00
  14   14   14     H    1   --   4.84960580E+01  1.14864514E+00  1.91160845E-01  1.14917542E+00
  15   15   15     H    1   --   5.74590767E+01  1.11748621E+00  9.53613938E-02  1.11083581E+00
  16   16   16     H    1   --   3.65982133E+01  1.12706335E+00  2.99647842E-01  1.12736678E+00
  17   17   17     H    1   --   5.33965731E+01  1.11146796E+00  1.28227732E-01  1.10454075E+00
  18   18   18     H    1   --   6.60986423E+01  1.31023274E+00 -3.74539563E-01  1.30888754E+00
  19   19   19     H    1   --   6.64260283E+01  1.31481435E+00 -3.74236068E-01  1.31349110E+00
  20   20   20     H    1   --   5.02977435E+01  1.23839498E+00 -2.60808420E-01  1.23674329E+00
  21   21   21     H    1   --   4.16186093E+01  1.17503998E+00  1.77002649E-01  1.17533192E+00
  22   22   22     H    1   --   5.55580916E+01  1.12220829E+00  1.05807590E-01  1.11545104E+00
  23   23   23     H    1   --   4.52074944E+01  1.17333169E+00  9.36134104E-02  1.17377785E+00
  24   24   24     H    1   --   6.44941477E+01  1.31784191E+00 -3.53938005E-01  1.31614579E+00
  25   25   25     H    1   --   4.74734730E+01  1.16333867E+00  7.50021908E-02  1.16393693E+00
  26   26   26     H    1   --   4.72101678E+01  1.16266124E+00  9.41447692E-02  1.16335171E+00
  27   27   27     H    1   --   5.34857791E+01  1.22113555E+00 -3.09875704E-01  1.21992049E+00
  28   28   28     H    1   --   4.47608084E+01  1.17066128E+00  1.47159194E-01  1.17109216E+00
  29   29   29     Sc   21  --   1.86338342E+02  2.06640591E+01  7.19934976E-01  1.07585728E+01
  30   30   30     Fe   26  --   1.40675150E+02  2.54864430E+01 -1.95223917E+00  1.61716917E+01
  31   31   31     Co   27  --   1.23993057E+02  2.65774685E+01 -2.80750877E+00  1.72205802E+01
  32   32   32     Ga   31  --   1.91756728E+02  2.98624096E+01 -1.26309606E+00  1.28588965E+01
  33   33   33     Cs   55  --   3.29184220E+02  5.30240707E+01  4.02057227E-01  8.63515866E+00
  34   34   34     Cs   55  --   3.51223808E+02  5.30244814E+01  3.88707039E-01  8.63623446E+00
  35   35   35     Cs   55  --   3.37366419E+02  6.95447513E+01  4.02274907E-01  8.69199534E+00
  36   36   36     Cs   55  --   3.13579442E+02  7.47119866E+01  3.93763662E-01  8.64996772E+00
  37   37   37     Cs   55  --   3.09202409E+02  5.44486228E+01  4.02033893E-01  8.71964401E+00
  38   38   38     Cs   55  --   3.43979896E+02  5.29788249E+01  4.17369556E-01  8.64010957E+00
  39   39   39     Cs   55  --   2.92952406E+02  5.36234777E+01  4.43891582E-01  8.67824916E+00
  40   40   40     Cs   55  --   3.39882521E+02  5.40314414E+01  4.12063153E-01  8.63126925E+00
  41   41   41     Cs   55  --   3.39159081E+02  5.30496878E+01  4.27831223E-01  8.65534188E+00
  42   42   42     Cs   55  --   3.13933027E+02  5.62856848E+01  4.09370222E-01  8.66603718E+00
  43   43   43     Cs   55  --   3.13470912E+02  5.30595240E+01  4.22567513E-01  8.65198765E+00
  44   44   44     Cs   55  --   3.21264081E+02  7.14522121E+01  4.14871522E-01  8.62249031E+00
  45   45   45     Cs   55  --   3.24542577E+02  5.32002541E+01  3.92536329E-01  8.60371247E+00
  46   46   46     Cs   55  --   3.12811204E+02  5.30724410E+01  4.03203329E-01  8.64455900E+00
  47   47   47     Cs   55  --   3.17097705E+02  5.36012553E+01  4.41032317E-01  8.63180417E+00
  48   48   48     Cs   55  --   3.27821895E+02  5.76687586E+01  3.97200617E-01  8.62565416E+00
------------------------------------------------------------------------------------------------
  Sum                            7.29342976E+03  1.05301309E+03 -2.14691687E-09  2.28999999E+02
```

critic2 took 99.8 s, reading the grids included, with 16 threads (AMD EPYC).

| Element | Valence | Mean N | Hirshfeld charge (e) | Bader charge (e) |
| --- | --- | --- | --- | --- |
| Cs | 9 | 8.649 | +0.351 | +0.766 |
| Sc | 11 | 10.759 | +0.241 | +1.827 |
| Ga | 13 | 12.859 | +0.141 | +0.969 |
| Fe | 16 | 16.172 | -0.172 | +0.728 |
| Co | 17 | 17.221 | -0.221 | +0.380 |
| H | 1 | 1.200 | -0.200 | -0.577 |

The nominal charges are oxidation states that were assumed with the composition, and not calculated, so they need not be this structure's. Against them the mean Bader charges are Cs +0.77 for +1 (77%), Sc +1.83 for +3 (61%), Ga +0.97 for +3 (32%), Fe +0.73 for +3 (24%), Co +0.38 for +3 (13%) and H -0.58 for -1 (58%).

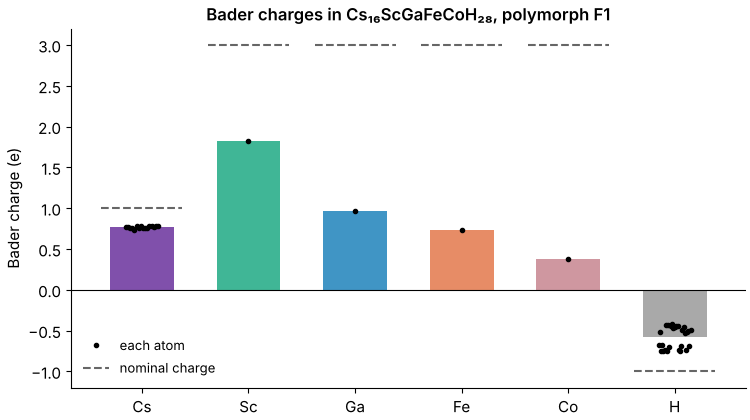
The Bader charge of each atom (dots) and each element's mean (bars), with the assumed nominal charges (dashed).

Neighbours are pairs with no third atom in the sphere that they span, and within 1.2 times either atom's nearest distance, with each distance scaled by the two covalent radii. A contact with under a fifth of the density of the densest one between the same elements is left out, as is one whose line dips twice. Along each pair's straight line the density of all electrons was interpolated, and its least value found. That lies close to the bond critical point of an unbent bond. It is low where closed shells touch, and higher where electrons are shared. Its place divides the distance into two radii.

| Pair | Distance (Å) | In the cell | Least density (e/Å³) | First radius (Å) | Second radius (Å) |
| --- | --- | --- | --- | --- | --- |
| Ga–H17 | 1.583 | 1 | 0.759 | 0.97 | 0.62 |
| Ga–H22 | 1.592 | 1 | 0.741 | 0.97 | 0.62 |
| Ga–H15 | 1.593 | 1 | 0.739 | 0.97 | 0.62 |
| Ga–H13 | 1.597 | 1 | 0.732 | 0.97 | 0.62 |
| Co–H11 | 1.535 | 1 | 0.764 | 0.95 | 0.58 |
| Co–H12 | 1.540 | 1 | 0.764 | 0.95 | 0.59 |
| Co–H16 | 1.545 | 1 | 0.743 | 0.96 | 0.59 |
| Co–H7 | 1.548 | 1 | 0.744 | 0.96 | 0.59 |
| Co–H9 | 1.552 | 1 | 0.733 | 0.96 | 0.59 |
| Co–H14 | 1.574 | 1 | 0.693 | 0.98 | 0.60 |
| Fe–H21 | 1.597 | 1 | 0.684 | 0.97 | 0.62 |
| Fe–H28 | 1.606 | 1 | 0.673 | 0.98 | 0.63 |
| Fe–H2 | 1.625 | 1 | 0.629 | 0.99 | 0.63 |
| Fe–H26 | 1.629 | 1 | 0.632 | 0.99 | 0.64 |
| Fe–H23 | 1.635 | 1 | 0.616 | 1.00 | 0.64 |
| Fe–H25 | 1.641 | 1 | 0.614 | 1.00 | 0.64 |
| Sc–H20 | 2.021 | 1 | 0.335 | 1.17 | 0.85 |
| Sc–H4 | 2.023 | 1 | 0.333 | 1.17 | 0.85 |
| Sc–H10 | 2.062 | 1 | 0.307 | 1.18 | 0.89 |
| Sc–H11 | 2.090 | 1 | 0.269 | 1.17 | 0.92 |
| Sc–H1 | 2.094 | 1 | 0.281 | 1.19 | 0.90 |
| Sc–H27 | 2.106 | 1 | 0.276 | 1.20 | 0.91 |
| Sc–H16 | 2.198 | 1 | 0.222 | 1.21 | 0.99 |
| Sc–H9 | 2.252 | 1 | 0.199 | 1.24 | 1.01 |
| Cs12–H11 | 2.733 | 1 | 0.109 | 1.69 | 1.04 |
| Cs9–H12 | 2.772 | 1 | 0.111 | 1.69 | 1.08 |
| Cs2–H24 | 2.811 | 1 | 0.119 | 1.69 | 1.12 |
| Cs9–H24 | 2.839 | 1 | 0.114 | 1.70 | 1.14 |
| Cs11–H1 | 2.843 | 1 | 0.107 | 1.71 | 1.14 |
| Cs1–H7 | 2.851 | 1 | 0.100 | 1.71 | 1.14 |
| Cs13–H4 | 2.857 | 1 | 0.106 | 1.71 | 1.14 |
| Cs12–H21 | 2.863 | 1 | 0.097 | 1.72 | 1.15 |
| Cs4–H7 | 2.868 | 1 | 0.095 | 1.72 | 1.15 |
| Cs13–H16 | 2.872 | 1 | 0.091 | 1.72 | 1.15 |
| Cs6–H28 | 2.884 | 1 | 0.093 | 1.73 | 1.15 |
| Cs8–H20 | 2.892 | 1 | 0.098 | 1.74 | 1.16 |
| Cs7–H12 | 2.895 | 1 | 0.092 | 1.74 | 1.16 |
| Cs5–H1 | 2.896 | 1 | 0.098 | 1.74 | 1.16 |
| Cs10–H21 | 2.914 | 1 | 0.090 | 1.75 | 1.17 |
| Cs10–H4 | 2.919 | 1 | 0.092 | 1.75 | 1.17 |
| Cs14–H16 | 2.923 | 1 | 0.079 | 1.78 | 1.14 |
| Cs4–H2 | 2.926 | 1 | 0.087 | 1.76 | 1.17 |
| Cs16–H10 | 2.927 | 1 | 0.094 | 1.73 | 1.20 |
| Cs9–H8 | 2.929 | 1 | 0.095 | 1.73 | 1.20 |
| Cs5–H4 | 2.931 | 1 | 0.094 | 1.73 | 1.20 |
| Cs14–H28 | 2.950 | 1 | 0.086 | 1.74 | 1.21 |
| Cs12–H19 | 2.962 | 1 | 0.093 | 1.75 | 1.21 |
| Cs11–H2 | 2.964 | 1 | 0.085 | 1.75 | 1.22 |
| Cs3–H18 | 2.968 | 1 | 0.093 | 1.75 | 1.22 |
| Cs4–H5 | 2.969 | 1 | 0.093 | 1.75 | 1.22 |
| Cs7–H23 | 2.973 | 1 | 0.087 | 1.75 | 1.22 |
| Cs1–H10 | 2.979 | 1 | 0.084 | 1.76 | 1.22 |
| Cs7–H7 | 2.981 | 1 | 0.085 | 1.76 | 1.22 |
| Cs3–H5 | 2.982 | 1 | 0.088 | 1.76 | 1.22 |
| Cs5–H6 | 2.983 | 1 | 0.092 | 1.76 | 1.22 |
| Cs5–H27 | 2.984 | 1 | 0.086 | 1.76 | 1.22 |
| Cs14–H20 | 2.987 | 1 | 0.086 | 1.76 | 1.22 |
| Cs15–H21 | 2.989 | 1 | 0.082 | 1.76 | 1.23 |
| Cs1–H24 | 3.000 | 1 | 0.088 | 1.77 | 1.23 |
| Cs3–H19 | 3.004 | 1 | 0.087 | 1.77 | 1.23 |
| Cs5–H18 | 3.005 | 1 | 0.087 | 1.77 | 1.23 |
| Cs2–H6 | 3.018 | 1 | 0.084 | 1.78 | 1.24 |
| Cs5–H8 | 3.022 | 1 | 0.086 | 1.78 | 1.24 |
| Cs1–H6 | 3.034 | 1 | 0.082 | 1.79 | 1.24 |
| Cs10–H20 | 3.034 | 1 | 0.077 | 1.79 | 1.24 |
| Cs16–H1 | 3.045 | 1 | 0.078 | 1.80 | 1.25 |
| Cs7–H18 | 3.046 | 1 | 0.085 | 1.80 | 1.25 |
| Cs1–H9 | 3.052 | 1 | 0.071 | 1.80 | 1.25 |
| Cs15–H6 | 3.057 | 1 | 0.082 | 1.77 | 1.28 |
| Cs15–H25 | 3.058 | 1 | 0.075 | 1.80 | 1.25 |
| Cs4–H3 | 3.060 | 1 | 0.081 | 1.81 | 1.25 |
| Cs9–H14 | 3.062 | 1 | 0.074 | 1.81 | 1.26 |
| Cs7–H6 | 3.063 | 1 | 0.081 | 1.81 | 1.26 |
| Cs14–H19 | 3.064 | 1 | 0.080 | 1.78 | 1.29 |
| Cs11–H26 | 3.065 | 1 | 0.071 | 1.81 | 1.26 |
| Cs11–H5 | 3.068 | 1 | 0.079 | 1.78 | 1.29 |
| Cs13–H23 | 3.068 | 1 | 0.069 | 1.81 | 1.26 |
| Cs16–H28 | 3.068 | 1 | 0.071 | 1.81 | 1.26 |
| Cs14–H24 | 3.069 | 1 | 0.079 | 1.81 | 1.26 |
| Cs10–H5 | 3.076 | 1 | 0.077 | 1.81 | 1.26 |
| Cs14–H21 | 3.083 | 1 | 0.071 | 1.82 | 1.26 |
| Cs9–H13 | 3.087 | 1 | 0.063 | 1.85 | 1.23 |
| Cs6–H8 | 3.088 | 1 | 0.075 | 1.79 | 1.30 |
| Cs11–H10 | 3.090 | 1 | 0.070 | 1.79 | 1.30 |
| Cs4–H12 | 3.091 | 1 | 0.072 | 1.79 | 1.30 |
| Cs16–H2 | 3.095 | 1 | 0.068 | 1.83 | 1.27 |
| Cs11–H13 | 3.099 | 1 | 0.064 | 1.86 | 1.24 |
| Cs3–H24 | 3.106 | 1 | 0.075 | 1.80 | 1.30 |
| Cs15–H27 | 3.113 | 1 | 0.069 | 1.84 | 1.28 |
| Cs3–H3 | 3.115 | 1 | 0.073 | 1.81 | 1.31 |
| Cs6–H19 | 3.118 | 1 | 0.073 | 1.81 | 1.31 |
| Cs13–H14 | 3.125 | 1 | 0.066 | 1.81 | 1.31 |
| Cs7–H2 | 3.126 | 1 | 0.070 | 1.81 | 1.31 |
| Cs11–H20 | 3.128 | 1 | 0.067 | 1.81 | 1.31 |
| Cs6–H18 | 3.135 | 1 | 0.069 | 1.82 | 1.32 |
| Cs1–H11 | 3.139 | 1 | 0.065 | 1.82 | 1.32 |
| Cs12–H23 | 3.141 | 1 | 0.064 | 1.82 | 1.32 |
| Cs4–H14 | 3.142 | 1 | 0.066 | 1.82 | 1.32 |
| Cs15–H23 | 3.142 | 1 | 0.067 | 1.82 | 1.32 |
| Cs7–H25 | 3.144 | 1 | 0.066 | 1.82 | 1.32 |
| Cs13–H18 | 3.145 | 1 | 0.070 | 1.82 | 1.32 |
| Cs7–H9 | 3.147 | 1 | 0.064 | 1.83 | 1.32 |
| Cs8–H19 | 3.150 | 1 | 0.070 | 1.83 | 1.32 |
| Cs14–H26 | 3.150 | 1 | 0.065 | 1.83 | 1.32 |
| Cs8–H9 | 3.192 | 1 | 0.048 | 1.88 | 1.31 |
| Cs14–H4 | 3.194 | 1 | 0.060 | 1.85 | 1.34 |
| Cs2–H26 | 3.201 | 1 | 0.055 | 1.89 | 1.31 |
| Cs6–H25 | 3.206 | 1 | 0.057 | 1.86 | 1.35 |
| Cs10–H1 | 3.214 | 1 | 0.060 | 1.86 | 1.35 |
| Cs12–H14 | 3.216 | 1 | 0.058 | 1.87 | 1.35 |
| Cs16–H3 | 3.217 | 1 | 0.062 | 1.87 | 1.35 |
| Cs2–H3 | 3.224 | 1 | 0.061 | 1.84 | 1.39 |
| Cs10–H28 | 3.225 | 1 | 0.058 | 1.87 | 1.35 |
| Cs10–H25 | 3.226 | 1 | 0.058 | 1.87 | 1.35 |
| Cs8–H6 | 3.240 | 1 | 0.061 | 1.85 | 1.39 |
| Cs10–H8 | 3.245 | 1 | 0.061 | 1.88 | 1.36 |
| Cs15–H17 | 3.245 | 1 | 0.049 | 1.91 | 1.33 |
| Cs1–H22 | 3.271 | 1 | 0.039 | 1.96 | 1.31 |
| Cs15–H3 | 3.272 | 1 | 0.058 | 1.90 | 1.37 |
| Cs8–H18 | 3.273 | 1 | 0.059 | 1.87 | 1.41 |
| Cs10–H17 | 3.282 | 1 | 0.037 | 1.97 | 1.31 |
| Cs13–H27 | 3.291 | 1 | 0.054 | 1.88 | 1.42 |
| Cs12–H17 | 3.292 | 1 | 0.043 | 1.94 | 1.35 |
| Cs16–H22 | 3.295 | 1 | 0.044 | 1.94 | 1.35 |
| Cs12–H27 | 3.296 | 1 | 0.052 | 1.91 | 1.38 |
| Cs16–H15 | 3.305 | 1 | 0.043 | 1.95 | 1.36 |
| Cs8–H8 | 3.314 | 1 | 0.053 | 1.89 | 1.43 |
| Cs2–H19 | 3.318 | 1 | 0.054 | 1.89 | 1.43 |
| Cs13–H13 | 3.337 | 1 | 0.042 | 1.94 | 1.40 |
| Cs9–H22 | 3.341 | 1 | 0.044 | 1.94 | 1.40 |
| Cs13–H15 | 3.353 | 1 | 0.039 | 1.94 | 1.41 |
| Cs3–H15 | 3.358 | 1 | 0.033 | 1.98 | 1.38 |
| Cs7–H5 | 3.371 | 1 | 0.051 | 1.92 | 1.45 |
| Cs12–H22 | 3.408 | 1 | 0.036 | 1.98 | 1.43 |
| Cs16–H27 | 3.428 | 1 | 0.042 | 1.95 | 1.47 |
| Cs6–H3 | 3.476 | 1 | 0.043 | 1.98 | 1.49 |
| Cs5–H3 | 3.542 | 1 | 0.039 | 1.98 | 1.56 |
| Cs4–Cs7 | 3.740 | 1 | 0.052 | 1.87 | 1.87 |
| Cs15–Cs5 | 3.810 | 1 | 0.046 | 1.91 | 1.91 |
| Cs4–Cs5 | 3.819 | 1 | 0.049 | 1.91 | 1.91 |
| Cs4–Cs9 | 3.821 | 1 | 0.045 | 1.91 | 1.91 |
| Cs10–Cs5 | 3.847 | 1 | 0.043 | 1.92 | 1.92 |
| Cs5–Cs8 | 3.882 | 1 | 0.042 | 1.94 | 1.94 |
| Cs10–Cs14 | 3.894 | 1 | 0.039 | 1.95 | 1.95 |
| Cs12–Cs15 | 3.895 | 1 | 0.039 | 1.95 | 1.95 |
| Cs1–Cs7 | 3.914 | 1 | 0.037 | 1.96 | 1.96 |
| Cs3–Cs7 | 3.950 | 1 | 0.036 | 1.98 | 1.98 |
| Cs11–Cs16 | 3.958 | 1 | 0.033 | 1.98 | 1.98 |
| Cs15–Cs3 | 3.971 | 1 | 0.035 | 1.99 | 1.99 |
| Cs3–Cs6 | 3.994 | 1 | 0.032 | 2.00 | 2.00 |
| Cs13–Cs5 | 3.998 | 1 | 0.032 | 2.00 | 2.00 |
| Cs10–Cs11 | 4.010 | 1 | 0.031 | 2.00 | 2.00 |
| Cs10–Cs15 | 4.027 | 1 | 0.032 | 2.01 | 2.01 |
| Cs1–Cs9 | 4.037 | 1 | 0.032 | 2.02 | 2.02 |
| Cs12–Cs13 | 4.045 | 1 | 0.029 | 2.02 | 2.02 |
| Cs7–Cs8 | 4.046 | 1 | 0.029 | 2.02 | 2.02 |
| Cs13–Cs7 | 4.046 | 1 | 0.032 | 2.02 | 2.02 |
| Cs2–Cs3 | 4.048 | 1 | 0.029 | 2.02 | 2.02 |
| Cs10–Cs6 | 4.051 | 1 | 0.029 | 2.03 | 2.03 |
| Cs4–Cs6 | 4.056 | 1 | 0.029 | 2.03 | 2.03 |
| Cs12–Cs2 | 4.076 | 1 | 0.029 | 2.04 | 2.04 |
| Cs14–Cs8 | 4.084 | 1 | 0.028 | 2.04 | 2.04 |
| Cs11–Cs13 | 4.125 | 1 | 0.028 | 2.06 | 2.06 |
| Cs14–Cs9 | 4.131 | 1 | 0.027 | 2.07 | 2.07 |
| Cs16–Cs4 | 4.158 | 1 | 0.025 | 2.08 | 2.08 |
| Cs11–Cs2 | 4.166 | 1 | 0.025 | 2.08 | 2.08 |
| Cs15–Cs7 | 4.247 | 1 | 0.023 | 2.12 | 2.12 |
| Cs1–Cs6 | 4.306 | 1 | 0.018 | 2.15 | 2.15 |
| Cs6–Cs8 | 4.311 | 1 | 0.020 | 2.16 | 2.16 |
| Cs13–Cs9 | 4.373 | 1 | 0.017 | 2.19 | 2.19 |
| Cs2–Cs4 | 4.410 | 1 | 0.017 | 2.21 | 2.21 |
| Cs15–Cs16 | 4.534 | 1 | 0.014 | 2.27 | 2.27 |

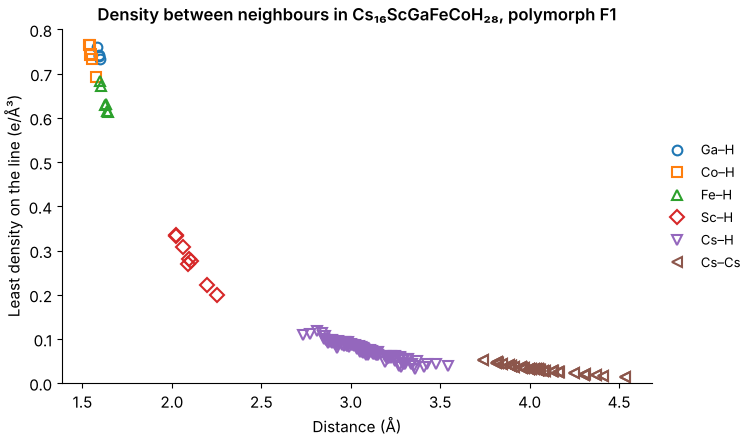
The least electron density on the straight line between each pair of neighbours, against their distance.

This is the density in e/Å³ along the densest contact of each pair of elements, against the share of the way from the first atom to the second.

| Share | Ga–H, 1.58 Å | Co–H, 1.54 Å | Fe–H, 1.60 Å | Sc–H, 2.02 Å | Cs–H, 2.81 Å | Cs–Cs, 3.74 Å |
| --- | --- | --- | --- | --- | --- | --- |
| 0.15 | 66.6 | 35.2 | 30 | 11.7 | 22.6 | 6.34 |
| 0.20 | 39.5 | 24.1 | 20.4 | 7.52 | 6.26 | 1.96 |
| 0.25 | 19.7 | 15.6 | 13.4 | 5.35 | 2.38 | 1.02 |
| 0.30 | 9.27 | 8.87 | 7.74 | 3.29 | 1.34 | 0.527 |
| 0.35 | 4.44 | 4.82 | 4.23 | 1.87 | 0.832 | 0.257 |
| 0.40 | 2.3 | 2.68 | 2.35 | 1.04 | 0.502 | 0.124 |
| 0.45 | 1.37 | 1.6 | 1.4 | 0.613 | 0.299 | 0.067 |
| 0.50 | 0.971 | 1.09 | 0.95 | 0.416 | 0.186 | 0.0522 |
| 0.55 | 0.807 | 0.854 | 0.751 | 0.343 | 0.133 | 0.0693 |
| 0.60 | 0.76 | 0.771 | 0.686 | 0.339 | 0.119 | 0.129 |
| 0.65 | 0.781 | 0.775 | 0.702 | 0.376 | 0.133 | 0.264 |
| 0.70 | 0.857 | 0.844 | 0.778 | 0.449 | 0.175 | 0.535 |
| 0.75 | 0.98 | 0.967 | 0.907 | 0.567 | 0.25 | 1.02 |
| 0.80 | 1.15 | 1.14 | 1.09 | 0.746 | 0.373 | 1.96 |
| 0.85 | 1.39 | 1.38 | 1.34 | 1 | 0.587 | 6.33 |

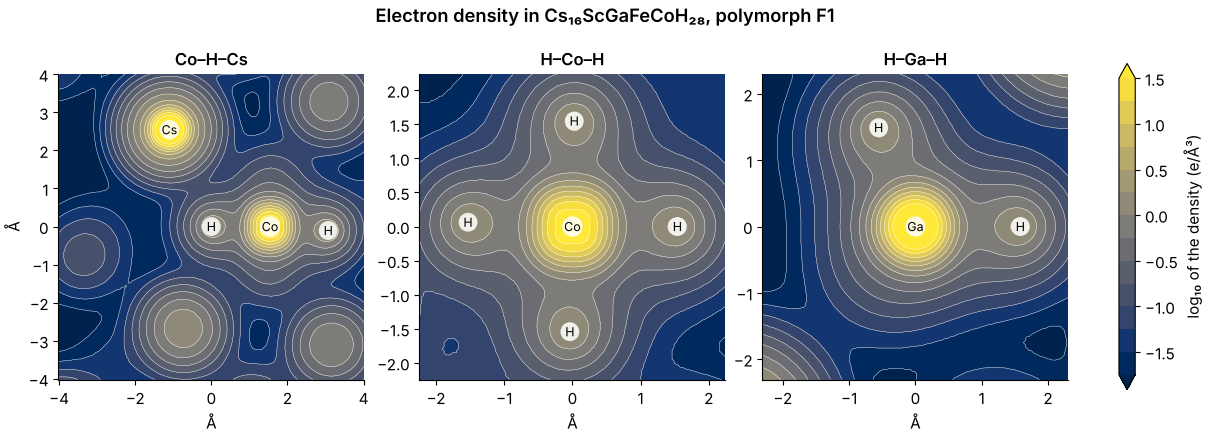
The density of all electrons in planes through Co–H–Cs, H–Co–H and H–Ga–H, with contours a quarter of a decade apart. Atoms within 0.35 Å of a plane are labelled.

The electron localisation function, ELF, is near 1 where electrons pair, 0.5 in a uniform gas, and near 0 between closed shells. It was found from the smooth valence orbitals, as the mean of the two spins', on a grid of 70×70×70 points, so it is only qualitative near a nucleus, and means nothing inside the cores. These are its values along the same lines.

| Share | Ga–H | Co–H | Fe–H | Sc–H | Cs–H | Cs–Cs |
| --- | --- | --- | --- | --- | --- | --- |
| 0.25 | 0.02 | 0.58 | 0.61 | 0.87 | 0.88 | 0.91 |
| 0.30 | 0.06 | 0.48 | 0.53 | 0.87 | 0.90 | 0.87 |
| 0.35 | 0.12 | 0.36 | 0.41 | 0.79 | 0.88 | 0.75 |
| 0.40 | 0.18 | 0.24 | 0.28 | 0.60 | 0.81 | 0.37 |
| 0.45 | 0.23 | 0.16 | 0.17 | 0.38 | 0.61 | 0.06 |
| 0.50 | 0.26 | 0.13 | 0.13 | 0.22 | 0.30 | 0.02 |
| 0.55 | 0.34 | 0.17 | 0.17 | 0.22 | 0.13 | 0.07 |
| 0.60 | 0.52 | 0.30 | 0.33 | 0.44 | 0.13 | 0.42 |
| 0.65 | 0.75 | 0.55 | 0.58 | 0.77 | 0.39 | 0.76 |
| 0.70 | 0.92 | 0.80 | 0.81 | 0.95 | 0.79 | 0.87 |
| 0.75 | 0.98 | 0.94 | 0.94 | 0.99 | 0.97 | 0.91 |

| Pair | Mean ELF where the density is least |
| --- | --- |
| Ga–H | 0.56 |
| Co–H | 0.37 |
| Fe–H | 0.37 |
| Sc–H | 0.23 |
| Cs–H | 0.07 |
| Cs–Cs | 0.01 |

Its maxima above 0.6 that lie over 0.45 Å from every nucleus mark bonding pairs, lone pairs, or the closed outer shell of an anion or a cation. One this close to a heavy atom can lie inside its core. In a void with almost no density the function is unreliable. Those over 0.5 Å beyond the nearest atom's covalent radius aren't listed. This is the highest beside each site.

| Nearest site | ELF | Fractional position | Distance (Å) | Next nearest | Its distance (Å) |
| --- | --- | --- | --- | --- | --- |
| H8 | 1.00 | 0.343 0.529 0.000 | 0.60 | Cs9 | 2.87 |
| H28 | 1.00 | 0.714 0.886 0.214 | 0.65 | Fe | 2.24 |
| Cs9 | 0.92 | 0.129 0.371 0.771 | 0.90 | H8 | 2.55 |
| Cs7 | 0.92 | 0.657 0.557 0.614 | 0.89 | H12 | 2.42 |
| Cs5 | 0.92 | 0.357 0.614 0.300 | 0.88 | H6 | 2.57 |
| Cs4 | 0.92 | 0.900 0.586 0.929 | 0.88 | H12 | 2.38 |
| Cs14 | 0.92 | 0.771 0.171 0.286 | 0.89 | H26 | 2.50 |
| Cs12 | 0.92 | 0.557 0.229 0.886 | 0.92 | H11 | 2.34 |
| Cs11 | 0.92 | 0.157 0.986 0.057 | 0.91 | H20 | 2.39 |
| Cs13 | 0.92 | 0.786 0.000 0.614 | 0.88 | H16 | 2.58 |
| Cs16 | 0.92 | 0.129 0.957 0.443 | 0.86 | H27 | 2.66 |
| Cs10 | 0.92 | 0.314 0.800 0.086 | 0.92 | H1 | 2.43 |
| Cs6 | 0.92 | 0.614 0.671 0.157 | 0.88 | H28 | 2.42 |
| Cs2 | 0.92 | 0.043 0.414 0.329 | 0.85 | H24 | 2.44 |
| Cs3 | 0.91 | 0.871 0.600 0.443 | 0.86 | H18 | 2.58 |
| Cs8 | 0.91 | 0.514 0.357 0.329 | 0.90 | H9 | 2.54 |
| Cs15 | 0.91 | 0.371 0.871 0.729 | 0.89 | H21 | 2.47 |
| Cs1 | 0.91 | 0.414 0.414 0.643 | 0.88 | H9 | 2.36 |
| Sc | 0.88 | 0.386 0.043 0.386 | 0.53 | H1 | 1.57 |
| Fe | 0.69 | 0.700 0.843 0.014 | 0.47 | H2 | 1.37 |

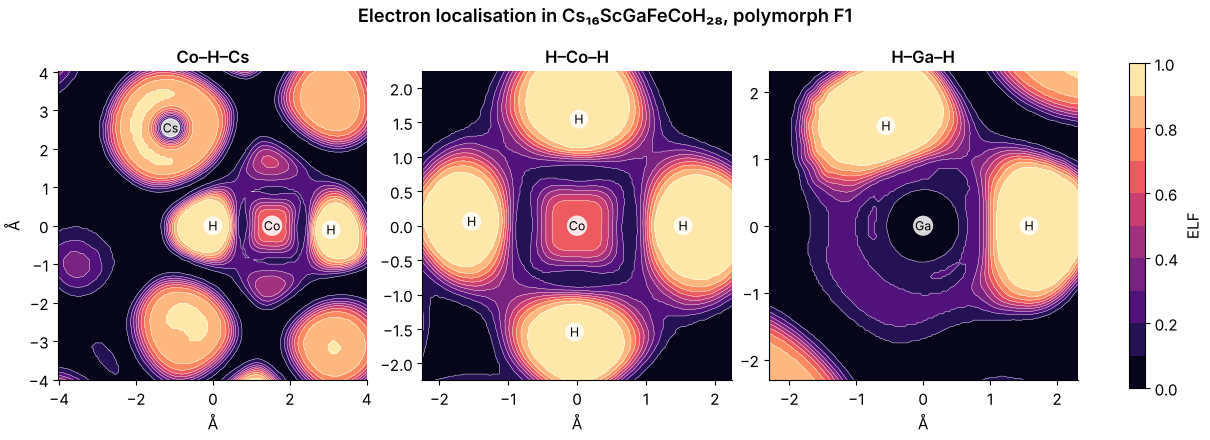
The electron localisation function of the valence electrons in planes through Co–H–Cs, H–Co–H and H–Ga–H. Atoms within 0.35 Å of a plane are labelled, and values inside their cores mean nothing. Any specks or ragged edges where the density is low are numerical noise.

VASP averages an electron's electrostatic energy in the smooth density over a small sphere round each nucleus. Between atoms of one element, a lower energy tends to bind the core electrons more tightly. It isn't a core level, which also feels exchange and correlation, and the true shape of the atom's own shells inside its sphere. So calculated core levels can split by more or less. These are VASP's values in eV, with the atoms in order of atomic number.

```
 average (electrostatic) potential at core
       1 -31.0483       2 -31.8675       3 -30.7117       4 -31.2453       5 -30.6273
       6 -30.6665       7 -32.2949       8 -30.7047       9 -32.5405      10 -31.1977
      11 -32.8292      12 -32.2220      13 -34.1807      14 -32.1817      15 -34.0943
      16 -32.6901      17 -34.0941      18 -30.6429      19 -30.6411      20 -31.1453
      21 -31.9372      22 -34.1034      23 -31.8625      24 -30.7559      25 -31.8124
      26 -31.8114      27 -31.2292      28 -31.9005      29-105.1040      30 -92.3183
      31 -92.8646      32-119.2715      33 -76.7564      34 -77.2207      35 -76.8175
      36 -77.0493      37 -76.6324      38 -76.9178      39 -76.5249      40 -77.0380
      41 -76.8156      42 -76.5594      43 -76.7800      44 -76.7554      45 -77.0513
      46 -76.4830      47 -77.1882      48 -76.7959
```

| Site | Energy at the core (eV) | Below the element's mean (eV) | Madelung potential of the Bader charges (V) | Of the nominal charges (V) |
| --- | --- | --- | --- | --- |
| Cs1 | -76.756 | -0.08 | -6.28 | -8.63 |
| Cs2 | -77.221 | +0.38 | -5.61 | -8.09 |
| Cs3 | -76.817 | -0.02 | -5.96 | -8.61 |
| Cs4 | -77.049 | +0.21 | -5.82 | -8.16 |
| Cs5 | -76.632 | -0.20 | -5.96 | -8.70 |
| Cs6 | -76.918 | +0.08 | -6.06 | -8.52 |
| Cs7 | -76.525 | -0.31 | -6.40 | -8.61 |
| Cs8 | -77.038 | +0.20 | -5.94 | -8.12 |
| Cs9 | -76.816 | -0.02 | -5.85 | -7.96 |
| Cs10 | -76.559 | -0.28 | -6.45 | -9.11 |
| Cs11 | -76.780 | -0.06 | -5.98 | -8.06 |
| Cs12 | -76.755 | -0.08 | -6.26 | -8.31 |
| Cs13 | -77.051 | +0.21 | -5.80 | -7.62 |
| Cs14 | -76.483 | -0.35 | -6.63 | -9.07 |
| Cs15 | -77.188 | +0.35 | -5.65 | -7.63 |
| Cs16 | -76.796 | -0.04 | -6.17 | -8.33 |
| Sc | -105.104 | 0.00 | -19.62 | -29.79 |
| Ga | -119.272 | 0.00 | -11.42 | -30.51 |
| Fe | -92.318 | 0.00 | -15.03 | -38.20 |
| Co | -92.865 | 0.00 | -11.46 | -38.15 |
| H1 | -31.048 | -0.85 | +6.08 | +9.22 |
| H2 | -31.867 | -0.03 | +3.49 | +12.09 |
| H3 | -30.712 | -1.18 | +6.15 | +7.47 |
| H4 | -31.245 | -0.65 | +6.25 | +9.67 |
| H5 | -30.627 | -1.27 | +5.90 | +7.42 |
| H6 | -30.666 | -1.23 | +6.01 | +7.49 |
| H7 | -32.295 | +0.40 | +1.97 | +12.74 |
| H8 | -30.705 | -1.19 | +6.13 | +7.57 |
| H9 | -32.541 | +0.65 | +2.52 | +14.27 |
| H10 | -31.198 | -0.70 | +6.38 | +9.65 |
| H11 | -32.829 | +0.93 | +3.26 | +15.66 |
| H12 | -32.222 | +0.33 | +1.72 | +12.64 |
| H13 | -34.181 | +2.29 | +6.65 | +16.54 |
| H14 | -32.182 | +0.29 | +2.34 | +12.74 |
| H15 | -34.094 | +2.20 | +6.14 | +16.01 |
| H16 | -32.690 | +0.80 | +3.06 | +15.16 |
| H17 | -34.094 | +2.20 | +5.70 | +15.56 |
| H18 | -30.643 | -1.25 | +5.94 | +7.32 |
| H19 | -30.641 | -1.25 | +6.05 | +7.43 |
| H20 | -31.145 | -0.75 | +6.51 | +9.92 |
| H21 | -31.937 | +0.04 | +3.12 | +11.86 |
| H22 | -34.103 | +2.21 | +6.15 | +16.05 |
| H23 | -31.863 | -0.03 | +3.71 | +12.31 |
| H24 | -30.756 | -1.14 | +6.16 | +7.65 |
| H25 | -31.812 | -0.08 | +3.29 | +11.61 |
| H26 | -31.811 | -0.08 | +3.16 | +11.63 |
| H27 | -31.229 | -0.67 | +6.27 | +9.60 |
| H28 | -31.901 | +0.01 | +3.08 | +11.67 |

The Madelung potentials are Ewald sums over point charges at the other nuclei. A higher one binds electrons more tightly, but it leaves out the atom's own charge and the shapes of its neighbours, so it need not follow small shifts. Their energy, E = ½ Σ qV, is -2.27 eV per atom with the Bader charges and -8.98 with the nominal ones.

## Thermal expansion and heat capacity of polymorph F1

The phonons here are calculated in the learned interatomic potential that was used for the structure search.

A harmonic crystal doesn't expand. A real one does because its frequencies change with strain, so that straining it can lower the phonons' free energy at the cost of some elastic energy. Two routes are taken. The first expands to first order about the static structure, which gives every direction. The second finds the least of the free energy over several volumes, which also gives the bulk modulus against temperature, but it keeps the static shape of the cell at each volume. Neither includes the change of frequency that the phonons' own amplitudes bring.

Polymorph F1 is an ensemble of orderings. The values are for ordering F1-1 (P1, 48 atoms) and ordering F1-2 (P1, 48 atoms), which stand for 94% and 6% of its weight at 300 K, each for itself and for any uncalculated orderings that are assigned to it. Its values are their averages with those weights, scaled to add up to one, at every temperature, and a spread is their weighted standard deviation. Each is a periodic ordering, so disorder within a crystal isn't included.

### Ordering F1-1

The ordering (P1, 48 atoms) was taken from DFT and relaxed again in the learned potential, since phonons need a structure at rest in the forces that are used. Its volume went from 22.516 to 22.455 Å³ per atom, a change of −0.3%, and the furthest that an atom moved within the cell was 0.094 Å. The conventional cell is then a = 10.909, b = 11.155 and c = 11.287 Å, with α = 109.3°, β = 117.6° and γ = 97.9°.

The force constants come from moving each of the 48 atoms of the primitive cell by ±0.02 Å along three axes, in a supercell of 240 atoms whose shortest repeat is 18.0 Å. On a mesh of 8×6×8 wave vectors, which avoids Γ, the frequencies reach 55.42 THz and average 15.73 THz. The lowest is 0.11 THz, so none is imaginary.

The mesh's modes are spread as follows, per atom of the crystal. Each mode is divided among the elements by their shares of its kinetic energy.

| Frequency (THz) | All | H | Sc | Fe | Co | Ga | Cs |
| --- | --- | --- | --- | --- | --- | --- | --- |
| 0.00 to 1.85 | 0.7099 | 0.0052 | 0.0037 | 0.0048 | 0.0061 | 0.0242 | 0.6659 |
| 1.85 to 3.70 | 0.3943 | 0.0069 | 0.0027 | 0.0168 | 0.0159 | 0.0341 | 0.3178 |
| 3.70 to 5.54 | 0.1458 | 0.0287 | 0.0381 | 0.0359 | 0.0286 | 0.0008 | 0.0138 |
| 5.54 to 7.39 | 0.0208 | 0.0206 | 0.0000 | 0.0000 | 0.0000 | 0.0001 | 0.0001 |
| 7.39 to 9.24 | 0.0208 | 0.0011 | 0.0130 | 0.0000 | 0.0064 | 0.0000 | 0.0002 |
| 9.24 to 11.09 | 0.0833 | 0.0811 | 0.0005 | 0.0005 | 0.0005 | 0.0002 | 0.0004 |
| 11.09 to 12.93 | 0.1189 | 0.1176 | 0.0006 | 0.0001 | 0.0001 | 0.0000 | 0.0005 |
| 12.93 to 14.78 | 0.0971 | 0.0960 | 0.0003 | 0.0001 | 0.0004 | 0.0000 | 0.0003 |
| 14.78 to 16.63 | 0.1056 | 0.1047 | 0.0003 | 0.0000 | 0.0004 | 0.0000 | 0.0002 |
| 16.63 to 18.48 | 0.1015 | 0.1004 | 0.0006 | 0.0002 | 0.0001 | 0.0000 | 0.0002 |
| 18.48 to 20.32 | 0.1394 | 0.1385 | 0.0003 | 0.0002 | 0.0001 | 0.0000 | 0.0002 |
| 20.32 to 22.17 | 0.1667 | 0.1645 | 0.0003 | 0.0012 | 0.0002 | 0.0003 | 0.0001 |
| 22.17 to 24.02 | 0.1875 | 0.1845 | 0.0004 | 0.0001 | 0.0008 | 0.0016 | 0.0001 |
| 24.02 to 25.87 | 0.1458 | 0.1449 | 0.0002 | 0.0001 | 0.0005 | 0.0001 | 0.0001 |
| 25.87 to 27.71 | 0.0833 | 0.0829 | 0.0002 | 0.0000 | 0.0003 | 0.0000 | 0.0000 |
| 27.71 to 29.56 | 0.0625 | 0.0621 | 0.0003 | 0.0000 | 0.0001 | 0.0000 | 0.0000 |
| 29.56 to 31.41 | 0.0208 | 0.0202 | 0.0006 | 0.0000 | 0.0000 | 0.0000 | 0.0000 |
| 31.41 to 33.26 | 0.0417 | 0.0412 | 0.0004 | 0.0000 | 0.0001 | 0.0000 | 0.0000 |
| 35.10 to 36.95 | 0.0208 | 0.0208 | 0.0001 | 0.0000 | 0.0000 | 0.0000 | 0.0000 |
| 38.80 to 40.65 | 0.0123 | 0.0118 | 0.0000 | 0.0005 | 0.0000 | 0.0000 | 0.0000 |
| 40.65 to 42.49 | 0.0289 | 0.0278 | 0.0000 | 0.0011 | 0.0000 | 0.0000 | 0.0000 |
| 42.49 to 44.34 | 0.0422 | 0.0408 | 0.0000 | 0.0007 | 0.0006 | 0.0000 | 0.0000 |
| 44.34 to 46.19 | 0.0046 | 0.0046 | 0.0000 | 0.0000 | 0.0000 | 0.0000 | 0.0000 |
| 46.19 to 48.04 | 0.0469 | 0.0462 | 0.0000 | 0.0000 | 0.0006 | 0.0000 | 0.0000 |
| 48.04 to 49.88 | 0.0524 | 0.0517 | 0.0000 | 0.0000 | 0.0006 | 0.0000 | 0.0000 |
| 49.88 to 51.73 | 0.0003 | 0.0003 | 0.0000 | 0.0000 | 0.0000 | 0.0000 | 0.0000 |
| 51.73 to 53.58 | 0.0625 | 0.0619 | 0.0000 | 0.0000 | 0.0001 | 0.0005 | 0.0000 |
| 53.58 to 55.43 | 0.0833 | 0.0829 | 0.0000 | 0.0000 | 0.0001 | 0.0003 | 0.0000 |

#### Heat capacity and entropy

With x = hν/kT, a mode adds k·x²eˣ/(eˣ − 1)² to the heat capacity, k[x/(eˣ − 1) − ln(1 − e⁻ˣ)] to the entropy, and hν/2 + kT ln(1 − e⁻ˣ) to the free energy. These are averaged over the mesh, and given per atom. The mean square frequency is 481.55 THz², which corresponds to a Debye temperature of (h/k)·√(5⟨ν²⟩/3) = 1360 K.

| T (K) | Free energy (meV) | Energy (meV) | Entropy (k) | Cv (k) | Cv (J/(g K)) |
| --- | --- | --- | --- | --- | --- |
| 0 | 97.59 | 97.59 | 0.0000 | 0.0000 | 0.0000 |
| 30 | 97.20 | 98.33 | 0.4355 | 0.6671 | 0.1117 |
| 40 | 96.73 | 98.97 | 0.6511 | 0.8283 | 0.1387 |
| 50 | 96.08 | 99.74 | 0.8483 | 0.9366 | 0.1568 |
| 75 | 93.79 | 101.95 | 1.2619 | 1.0973 | 0.1837 |
| 100 | 90.70 | 104.43 | 1.5923 | 1.2004 | 0.2009 |
| 125 | 86.97 | 107.11 | 1.8701 | 1.2921 | 0.2163 |
| 150 | 82.67 | 109.99 | 2.1138 | 1.3846 | 0.2318 |
| 200 | 72.63 | 116.37 | 2.5380 | 1.5742 | 0.2635 |
| 250 | 60.88 | 123.55 | 2.9091 | 1.7552 | 0.2938 |
| 300 | 47.61 | 131.46 | 3.2436 | 1.9159 | 0.3207 |
| 350 | 32.97 | 140.02 | 3.5496 | 2.0539 | 0.3438 |
| 400 | 17.06 | 149.13 | 3.8317 | 2.1712 | 0.3634 |
| 450 | −0.02 | 158.71 | 4.0934 | 2.2709 | 0.3801 |
| 500 | −18.19 | 168.68 | 4.3372 | 2.3557 | 0.3943 |
| 600 | −57.51 | 189.59 | 4.7792 | 2.4903 | 0.4169 |
| 700 | −100.42 | 211.50 | 5.1709 | 2.5901 | 0.4336 |
| 800 | −146.52 | 234.16 | 5.5219 | 2.6652 | 0.4461 |
| 900 | −195.49 | 257.38 | 5.8393 | 2.7225 | 0.4557 |
| 1000 | −247.07 | 281.04 | 6.1285 | 2.7670 | 0.4632 |

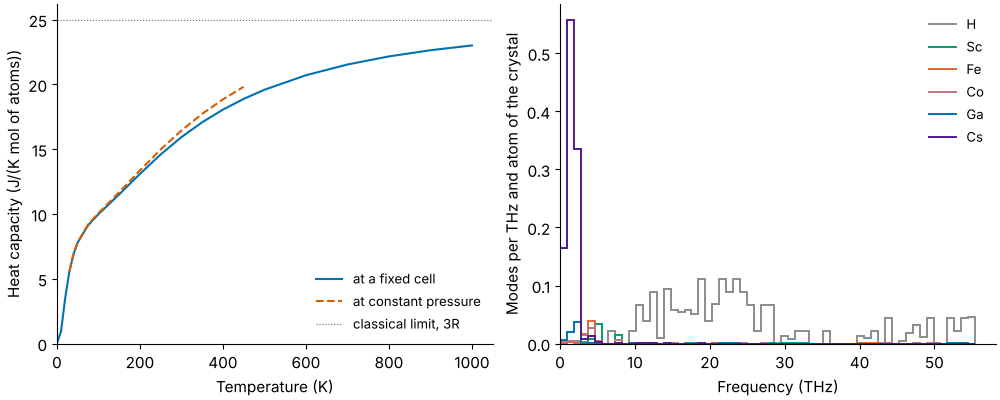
The lattice's heat capacity in ordering F1-1 (left), and the density of the phonons from which it comes, divided among the elements by their shares of each mode's kinetic energy (right). The curve at constant pressure ends before the strain from warming passes 1.7% in the mean or 3% in one direction.

#### Stiffness

The cell was strained by ±0.6% in each of the six Voigt directions, with shears as engineering strains, and its atoms were relaxed each time. x, y and z are the Cartesian axes in which the conventional cell's unit vectors are a = (1.000, 0.000, 0.000), b = (−0.137, 0.991, 0.000), c = (−0.463, −0.398, 0.792). Stresses are in GPa, and positive in tension.

| Strain | xx | yy | zz | yz | xz | xy | Energy (meV/atom) | Largest shift (Å) |
| --- | --- | --- | --- | --- | --- | --- | --- | --- |
| +xx | 0.119 | 0.039 | 0.059 | 0.004 | 0.009 | 0.003 | 0.050 | 0.038 |
| −xx | −0.124 | −0.042 | −0.059 | −0.004 | −0.008 | −0.002 | 0.051 | 0.030 |
| +yy | 0.040 | 0.129 | 0.049 | −0.003 | 0.001 | 0.003 | 0.054 | 0.028 |
| −yy | −0.041 | −0.138 | −0.049 | 0.003 | 0.001 | −0.001 | 0.057 | 0.021 |
| +zz | 0.056 | 0.049 | 0.111 | −0.012 | 0.009 | 0.008 | 0.045 | 0.047 |
| −zz | −0.060 | −0.051 | −0.120 | 0.011 | −0.009 | −0.009 | 0.049 | 0.035 |
| +yz | 0.004 | −0.002 | −0.016 | 0.036 | 0.004 | −0.001 | 0.015 | 0.015 |
| −yz | −0.004 | 0.002 | 0.011 | −0.037 | −0.004 | 0.002 | 0.015 | 0.016 |
| +xz | 0.009 | −0.001 | 0.010 | 0.005 | 0.038 | −0.001 | 0.015 | 0.024 |
| −xz | −0.009 | −0.001 | −0.009 | −0.005 | −0.036 | 0.003 | 0.015 | 0.032 |
| +xy | 0.002 | 0.001 | 0.010 | −0.001 | −0.002 | 0.031 | 0.013 | 0.019 |
| −xy | −0.002 | −0.002 | −0.007 | 0.001 | 0.003 | −0.029 | 0.012 | 0.020 |

Each column of the stiffness is the difference between two such stresses over 0.012. So C₁₁ = (0.119 − (−0.124))/0.012 = 20.3 GPa. Making the matrix symmetric and giving it the relaxed structure's symmetry changes no entry by more than 0.2 GPa.

| C (GPa) | xx | yy | zz | yz | xz | xy |
| --- | --- | --- | --- | --- | --- | --- |
| xx | 20.3 | 6.7 | 9.7 | 0.7 | 1.5 | 0.3 |
| yy | 6.7 | 22.3 | 8.3 | −0.4 | 0.0 | 0.3 |
| zz | 9.7 | 8.3 | 19.3 | −2.1 | 1.6 | 1.4 |
| yz | 0.7 | −0.4 | −2.1 | 6.1 | 0.7 | −0.2 |
| xz | 1.5 | 0.0 | 1.6 | 0.7 | 6.1 | −0.4 |
| xy | 0.3 | 0.3 | 1.4 | −0.2 | −0.4 | 5.0 |

Its least eigenvalue is 4.4 GPa, so it resists every strain. Its inverse is the compliance S, and one over the sum of S's upper left nine entries is the static bulk modulus under even pressure, 12.0 GPa.

#### Grüneisen parameters

The force constants were calculated again in each of the twelve strained cells. A mode with eigenvector e and angular frequency ω then has γᵢ = −⟨e|∂D/∂εᵢ|e⟩/(2ω²) = −∂ln ω/∂εᵢ, where D is the dynamical matrix, and its volume parameter is the mean of γ along x, y and z. The optical modes at Γ are these. Modes within 0.005 THz share their mean. No separate long-range electric term is added to the phonons, so the splitting of longitudinal from transverse optical modes is missing at Γ and rough near it.

| Mode | THz | Mostly | γ xx | γ yy | γ zz | γ volume |
| --- | --- | --- | --- | --- | --- | --- |
| 4 | 0.68 | Cs 95% | −8.66 | 13.24 | 0.16 | 1.58 |
| 5 | 0.74 | Cs 84% | 1.37 | −6.54 | 4.25 | −0.31 |
| 6 | 0.80 | Cs 96% | −1.80 | 8.44 | −0.14 | 2.17 |
| 7 | 0.85 | Cs 94% | 1.31 | −0.92 | 2.56 | 0.98 |
| 8 | 0.87 | Cs 94% | −0.31 | −0.94 | 1.42 | 0.06 |
| 9 | 0.92 | Cs 97% | 2.17 | 1.80 | 0.50 | 1.49 |
| 10 | 0.96 | Cs 97% | 1.05 | 1.80 | 0.84 | 1.23 |
| 11 | 1.04 | Cs 92% | −0.33 | 0.48 | 0.57 | 0.24 |
| 12 | 1.11 | Cs 98% | 1.09 | 1.81 | 0.99 | 1.29 |
| 13 | 1.15 | Cs 96% | 0.67 | −0.19 | 0.45 | 0.31 |
| 14 | 1.18 | Cs 98% | 1.23 | 0.60 | 0.40 | 0.74 |
| 15 | 1.20 | Cs 98% | 0.39 | 0.52 | 1.02 | 0.64 |
| 16 | 1.22 | Cs 96% | 1.11 | 2.16 | 0.96 | 1.41 |
| 17 | 1.27 | Cs 97% | 0.91 | 2.07 | 0.78 | 1.25 |
| 18 | 1.31 | Cs 97% | 0.52 | 1.59 | 0.88 | 1.00 |
| 19 | 1.35 | Cs 97% | 1.28 | 0.50 | 0.43 | 0.74 |
| 20 | 1.36 | Cs 95% | 1.19 | 1.67 | 0.65 | 1.17 |
| 21 | 1.41 | Cs 92% | 0.87 | 1.57 | 0.47 | 0.97 |
| 22 | 1.43 | Cs 93% | 0.72 | 0.64 | 0.56 | 0.64 |
| 23 | 1.45 | Cs 96% | 1.58 | 0.95 | 0.61 | 1.05 |
| 24 | 1.48 | Cs 94% | 1.73 | 0.98 | 1.05 | 1.25 |
| 25 | 1.52 | Cs 95% | 0.97 | 0.85 | 0.68 | 0.83 |
| 26 | 1.57 | Cs 93% | 1.70 | 0.06 | 1.92 | 1.22 |
| 27 | 1.57 | Cs 95% | 0.43 | 1.54 | 0.80 | 0.92 |
| 28 | 1.61 | Cs 94% | 1.45 | 1.01 | 1.29 | 1.25 |
| 29 | 1.65 | Cs 90% | 1.08 | 0.96 | 0.82 | 0.95 |
| 30 | 1.70 | Cs 86% | 1.20 | 0.41 | 1.35 | 0.99 |
| 31 | 1.73 | Cs 98% | 1.09 | 1.48 | 1.14 | 1.24 |
| 32 | 1.76 | Cs 84% | 1.18 | 0.50 | 1.13 | 0.93 |
| 33 | 1.80 | Cs 96% | 1.10 | 1.10 | 1.41 | 1.21 |
| 34 | 1.85 | Cs 92% | 0.77 | 0.83 | 0.80 | 0.80 |
| 35 | 1.89 | Cs 96% | 1.44 | 0.75 | 0.50 | 0.90 |
| 36 | 1.92 | Cs 91% | 1.39 | 1.16 | 0.84 | 1.13 |
| 37 | 1.95 | Cs 96% | 1.39 | 1.12 | 0.69 | 1.07 |
| 38 | 1.97 | Cs 93% | 0.83 | 1.54 | 1.45 | 1.27 |
| 39 | 2.03 | Cs 94% | 1.11 | 0.61 | 1.73 | 1.15 |
| 40 | 2.05 | Cs 95% | 0.64 | 1.19 | 0.94 | 0.92 |
| 41 | 2.09 | Cs 96% | 1.62 | 1.10 | 0.72 | 1.15 |
| 42 | 2.12 | Cs 93% | 1.15 | 1.03 | 1.41 | 1.19 |
| 43 | 2.14 | Cs 87% | 1.55 | 1.14 | 1.45 | 1.38 |
| 44 | 2.18 | Cs 81% | 1.49 | 0.64 | 1.70 | 1.28 |
| 45 | 2.24 | Cs 80% | 1.84 | 0.93 | 1.32 | 1.37 |
| 46 | 2.30 | Cs 90% | 1.29 | 1.30 | 1.26 | 1.29 |
| 47 | 2.32 | Cs 90% | 1.50 | 1.24 | 0.76 | 1.17 |
| 48 | 2.35 | Cs 90% | 1.23 | 1.14 | 0.82 | 1.06 |
| 49 | 2.40 | Cs 96% | 1.36 | 0.74 | 1.51 | 1.20 |
| 50 | 2.46 | Ga 52% | 1.94 | 1.64 | 1.97 | 1.85 |
| 51 | 2.53 | Cs 94% | 0.85 | 1.12 | 1.08 | 1.02 |
| 52 | 3.33 | Co 65% | 0.73 | 0.99 | 1.60 | 1.11 |
| 53 | 3.55 | Fe 78% | 1.16 | 0.31 | 1.75 | 1.07 |
| 54 | 3.77 | Co 51% | 1.80 | 0.43 | 0.58 | 0.94 |
| 55 | 3.79 | Fe 75% | 1.55 | 1.50 | 0.94 | 1.33 |
| 56 | 3.92 | Co 54% | 0.81 | 1.86 | 0.83 | 1.17 |
| 57 | 4.09 | Fe 76% | 1.35 | 1.10 | 1.01 | 1.15 |
| 58 | 4.61 | H 93% | 3.11 | −2.02 | −1.10 | 0.00 |
| 59 | 5.19 | Sc 76% | 1.15 | 0.18 | 0.48 | 0.60 |
| 60 | 5.43 | Sc 72% | 0.51 | 0.01 | 0.54 | 0.35 |
| 61 | 6.55 | H 99% | 3.38 | −1.51 | 2.46 | 1.44 |
| 62 | 7.55 | Sc 63% | 0.36 | 0.54 | 0.71 | 0.53 |
| 63 | 9.82 | H 98% | 2.30 | 0.92 | 1.94 | 1.72 |
| 64 | 10.25 | H 98% | 1.31 | 2.96 | 1.70 | 1.99 |
| 65 | 10.45 | H 98% | 1.66 | 1.84 | 1.53 | 1.68 |
| 66 | 10.92 | H 95% | 1.82 | −0.11 | 0.64 | 0.79 |
| 67 | 11.23 | H 99% | 1.21 | 0.86 | 2.60 | 1.55 |
| 68 | 11.55 | H 99% | 2.53 | −0.71 | 0.38 | 0.73 |
| 69 | 12.14 | H 97% | 0.96 | −0.04 | 0.54 | 0.49 |
| 70 | 12.55 | H 99% | 1.75 | −0.32 | 1.87 | 1.10 |
| 71 | 12.61 | H 99% | 0.84 | 0.02 | 1.19 | 0.68 |
| 72 | 12.88 | H 99% | −0.20 | 1.42 | −0.16 | 0.36 |
| 73 | 13.99 | H 99% | −0.54 | 0.97 | 0.86 | 0.43 |
| 74 | 14.11 | H 99% | 0.56 | 1.22 | 0.77 | 0.85 |
| 75 | 14.23 | H 99% | 1.34 | 1.21 | 0.80 | 1.12 |
| 76 | 14.39 | H 98% | 0.17 | 1.60 | 0.72 | 0.83 |
| 77 | 14.82 | H 99% | 0.28 | 0.42 | 0.67 | 0.45 |
| 78 | 15.17 | H 99% | 0.72 | 0.80 | 0.97 | 0.83 |
| 79 | 15.55 | H 99% | 0.97 | 0.27 | 0.79 | 0.68 |
| 80 | 15.78 | H 99% | 0.55 | 0.57 | 0.51 | 0.54 |
| 81 | 16.10 | H 100% | 0.69 | 2.40 | 1.55 | 1.55 |
| 82 | 16.77 | H 100% | 0.62 | 1.66 | 0.90 | 1.06 |
| 83 | 17.19 | H 100% | 1.38 | 1.04 | 2.16 | 1.53 |
| 84 | 17.28 | H 98% | 1.14 | 0.78 | 0.99 | 0.97 |
| 85 | 17.54 | H 99% | 1.55 | 0.33 | 0.99 | 0.96 |
| 86 | 17.79 | H 98% | 1.39 | 0.69 | 1.20 | 1.10 |
| 87 | 18.39 | H 99% | 1.35 | 0.82 | 0.71 | 0.96 |
| 88 | 18.68 | H 99% | 0.99 | 0.76 | 1.04 | 0.93 |
| 89 | 18.94 | H 99% | 1.62 | 1.27 | 0.88 | 1.26 |
| 90 | 19.05 | H 100% | 1.44 | 0.91 | 1.90 | 1.42 |
| 91 | 19.27 | H 99% | 1.21 | 0.28 | 1.43 | 0.98 |
| 92 | 19.28 | H 99% | 1.21 | 0.28 | 1.43 | 0.98 |
| 93 | 19.89 | H 99% | 0.71 | 0.90 | 0.91 | 0.84 |
| 94 | 20.44 | H 99% | 0.61 | 1.06 | 0.29 | 0.65 |
| 95 | 20.58 | H 99% | 0.86 | 0.78 | 0.64 | 0.76 |
| 96 | 20.91 | H 99% | 0.72 | 0.79 | 1.41 | 0.97 |
| 97 | 21.32 | H 99% | 0.67 | 0.53 | 0.91 | 0.70 |
| 98 | 21.51 | H 97% | 0.62 | 0.37 | 0.61 | 0.53 |
| 99 | 21.56 | H 99% | 0.73 | 0.38 | 0.31 | 0.47 |
| 100 | 21.74 | H 98% | 0.49 | 0.03 | 0.44 | 0.32 |
| 101 | 21.99 | H 99% | 0.55 | 0.61 | 0.62 | 0.60 |
| 102 | 22.18 | H 97% | 0.17 | 0.21 | 0.15 | 0.18 |
| 103 | 22.29 | H 97% | 0.35 | −0.08 | 0.19 | 0.15 |
| 104 | 22.56 | H 99% | 0.78 | 0.34 | 0.40 | 0.50 |
| 105 | 22.89 | H 99% | 0.53 | 0.23 | 0.36 | 0.37 |
| 106 | 23.19 | H 98% | 0.35 | 0.48 | 0.10 | 0.31 |
| 107 | 23.24 | H 98% | 0.30 | 0.19 | 0.18 | 0.22 |
| 108 | 23.45 | H 99% | 0.24 | 0.00 | 0.43 | 0.22 |
| 109 | 23.67 | H 99% | 0.28 | 0.43 | 0.40 | 0.37 |
| 110 | 23.76 | H 99% | 0.27 | 0.39 | 0.33 | 0.33 |
| 111 | 24.26 | H 100% | 0.09 | −0.10 | 0.22 | 0.07 |
| 112 | 24.41 | H 99% | 0.32 | 0.51 | 0.40 | 0.41 |
| 113 | 24.43 | H 100% | 0.45 | 0.80 | 0.39 | 0.55 |
| 114 | 24.84 | H 99% | 0.52 | 0.46 | 0.42 | 0.47 |
| 115 | 25.10 | H 100% | 0.40 | 0.40 | 0.26 | 0.35 |
| 116 | 25.43 | H 99% | 0.38 | 0.50 | 0.43 | 0.44 |
| 117 | 25.66 | H 100% | 0.46 | 0.58 | 0.53 | 0.52 |
| 118 | 26.48 | H 100% | 0.08 | 0.60 | 0.41 | 0.36 |
| 119 | 27.09 | H 100% | 0.28 | 0.68 | 0.45 | 0.47 |
| 120 | 27.17 | H 99% | 0.34 | 0.45 | 0.51 | 0.43 |
| 121 | 27.44 | H 99% | 0.24 | 0.67 | 0.50 | 0.47 |
| 122 | 27.99 | H 100% | 0.52 | 0.48 | 0.36 | 0.45 |
| 123 | 28.26 | H 99% | 0.31 | 0.66 | 0.43 | 0.47 |
| 124 | 28.43 | H 99% | 0.30 | 0.50 | 0.30 | 0.37 |
| 125 | 30.34 | H 97% | 0.11 | −0.07 | 0.52 | 0.19 |
| 126 | 31.85 | H 99% | 0.47 | 0.73 | 0.55 | 0.58 |
| 127 | 33.12 | H 98% | 0.10 | 0.71 | 0.72 | 0.51 |
| 128 | 35.77 | H 100% | 0.28 | 0.48 | 0.43 | 0.40 |
| 129 | 40.50 | H 96% | 0.28 | 0.35 | 0.35 | 0.32 |
| 130 | 42.20 | H 96% | 0.18 | 0.62 | 0.50 | 0.43 |
| 131 | 43.73 | H 97% | 0.29 | 0.39 | −0.15 | 0.18 |
| 132 | 43.92 | H 97% | 0.38 | 0.64 | 0.40 | 0.47 |
| 133 | 46.50 | H 100% | 0.27 | 0.42 | 0.29 | 0.33 |
| 134 | 47.46 | H 97% | 0.22 | 0.32 | 0.24 | 0.26 |
| 135 | 48.30 | H 100% | 0.22 | 0.44 | 0.27 | 0.31 |
| 136 | 49.09 | H 97% | 0.26 | 0.43 | 0.30 | 0.33 |
| 137 | 49.93 | H 100% | 0.33 | 0.45 | 0.37 | 0.38 |
| 138 | 51.96 | H 100% | 0.10 | 0.20 | 0.08 | 0.13 |
| 139 | 52.29 | H 99% | 0.15 | 0.19 | −0.10 | 0.08 |
| 140 | 52.98 | H 99% | 0.06 | 0.16 | 0.14 | 0.12 |
| 141 | 53.84 | H 99% | 0.14 | 0.20 | 0.13 | 0.16 |
| 142 | 54.12 | H 100% | 0.14 | 0.45 | 0.24 | 0.28 |
| 143 | 55.31 | H 100% | 0.13 | 0.12 | 0.11 | 0.12 |
| 144 | 55.39 | H 100% | 0.07 | 0.36 | 0.23 | 0.22 |

Over the whole mesh, with the branches numbered by frequency at each wave vector:

| Branch | Range (THz) | Mean γ | Its standard deviation | Heat capacity at 300 K (k) | Mostly |
| --- | --- | --- | --- | --- | --- |
| 1 | 0.11 to 0.55 | 0.42 | 1.20 | 1.000 | Cs 92% |
| 2 | 0.15 to 0.63 | 1.10 | 0.64 | 0.999 | Cs 93% |
| 3 | 0.23 to 0.73 | 1.06 | 0.74 | 0.999 | Cs 92% |
| 4 | 0.62 to 0.76 | 0.89 | 0.65 | 0.999 | Cs 93% |
| 5 | 0.69 to 0.80 | 0.75 | 0.67 | 0.999 | Cs 92% |
| 6 | 0.73 to 0.88 | 0.91 | 0.54 | 0.999 | Cs 93% |
| 7 | 0.78 to 0.91 | 0.98 | 0.35 | 0.998 | Cs 94% |
| 8 | 0.85 to 0.97 | 1.00 | 0.30 | 0.998 | Cs 93% |
| 9 | 0.90 to 1.00 | 1.02 | 0.29 | 0.998 | Cs 94% |
| 10 | 0.96 to 1.04 | 1.13 | 0.31 | 0.998 | Cs 94% |
| 11 | 1.00 to 1.09 | 1.06 | 0.36 | 0.998 | Cs 95% |
| 12 | 1.05 to 1.11 | 1.00 | 0.21 | 0.998 | Cs 95% |
| 13 | 1.08 to 1.16 | 1.01 | 0.27 | 0.997 | Cs 95% |
| 14 | 1.11 to 1.20 | 1.02 | 0.22 | 0.997 | Cs 96% |
| 15 | 1.15 to 1.22 | 1.03 | 0.21 | 0.997 | Cs 95% |
| 16 | 1.18 to 1.27 | 1.08 | 0.16 | 0.997 | Cs 95% |
| 17 | 1.21 to 1.31 | 1.11 | 0.20 | 0.997 | Cs 95% |
| 18 | 1.25 to 1.34 | 1.13 | 0.16 | 0.996 | Cs 94% |
| 19 | 1.28 to 1.36 | 1.07 | 0.16 | 0.996 | Cs 94% |
| 20 | 1.33 to 1.40 | 1.02 | 0.14 | 0.996 | Cs 93% |
| 21 | 1.36 to 1.44 | 1.01 | 0.12 | 0.996 | Cs 93% |
| 22 | 1.39 to 1.46 | 1.02 | 0.13 | 0.996 | Cs 93% |
| 23 | 1.44 to 1.49 | 1.02 | 0.14 | 0.995 | Cs 94% |
| 24 | 1.47 to 1.53 | 1.03 | 0.15 | 0.995 | Cs 94% |
| 25 | 1.51 to 1.57 | 1.03 | 0.14 | 0.995 | Cs 95% |
| 26 | 1.52 to 1.60 | 1.05 | 0.13 | 0.995 | Cs 95% |
| 27 | 1.56 to 1.64 | 0.99 | 0.12 | 0.995 | Cs 95% |
| 28 | 1.60 to 1.68 | 1.01 | 0.14 | 0.994 | Cs 94% |
| 29 | 1.64 to 1.70 | 1.00 | 0.14 | 0.994 | Cs 95% |
| 30 | 1.67 to 1.73 | 1.01 | 0.14 | 0.994 | Cs 93% |
| 31 | 1.70 to 1.76 | 1.05 | 0.12 | 0.994 | Cs 93% |
| 32 | 1.73 to 1.81 | 1.06 | 0.11 | 0.993 | Cs 93% |
| 33 | 1.76 to 1.84 | 1.08 | 0.14 | 0.993 | Cs 93% |
| 34 | 1.80 to 1.86 | 1.00 | 0.13 | 0.993 | Cs 92% |
| 35 | 1.83 to 1.90 | 1.03 | 0.12 | 0.993 | Cs 92% |
| 36 | 1.86 to 1.93 | 1.05 | 0.09 | 0.992 | Cs 93% |
| 37 | 1.89 to 1.98 | 1.08 | 0.10 | 0.992 | Cs 93% |
| 38 | 1.93 to 2.00 | 1.04 | 0.14 | 0.992 | Cs 92% |
| 39 | 1.97 to 2.03 | 1.06 | 0.10 | 0.992 | Cs 93% |
| 40 | 1.99 to 2.06 | 1.13 | 0.12 | 0.991 | Cs 93% |
| 41 | 2.03 to 2.09 | 1.19 | 0.12 | 0.991 | Cs 92% |
| 42 | 2.06 to 2.13 | 1.21 | 0.11 | 0.991 | Cs 90% |
| 43 | 2.09 to 2.16 | 1.16 | 0.12 | 0.990 | Cs 92% |
| 44 | 2.14 to 2.20 | 1.18 | 0.13 | 0.990 | Cs 89% |
| 45 | 2.16 to 2.24 | 1.19 | 0.17 | 0.990 | Cs 88% |
| 46 | 2.21 to 2.30 | 1.24 | 0.14 | 0.989 | Cs 86% |
| 47 | 2.25 to 2.32 | 1.18 | 0.12 | 0.989 | Cs 88% |
| 48 | 2.29 to 2.36 | 1.24 | 0.16 | 0.989 | Cs 86% |
| 49 | 2.33 to 2.42 | 1.21 | 0.14 | 0.988 | Cs 91% |
| 50 | 2.44 to 2.49 | 1.31 | 0.27 | 0.987 | Cs 70% |
| 51 | 2.50 to 2.58 | 1.38 | 0.18 | 0.986 | Cs 66% |
| 52 | 3.30 to 3.38 | 1.18 | 0.05 | 0.976 | Co 56% |
| 53 | 3.55 to 3.69 | 1.07 | 0.04 | 0.973 | Fe 64% |
| 54 | 3.73 to 3.88 | 1.20 | 0.11 | 0.970 | Fe 50% |
| 55 | 3.80 to 4.01 | 1.05 | 0.09 | 0.968 | Co 36% |
| 56 | 3.93 to 4.12 | 1.10 | 0.09 | 0.966 | Co 45% |
| 57 | 4.09 to 4.25 | 1.09 | 0.06 | 0.963 | Fe 68% |
| 58 | 4.54 to 4.61 | −0.32 | 0.14 | 0.956 | H 92% |
| 59 | 5.19 to 5.24 | 0.61 | 0.02 | 0.944 | Sc 75% |
| 60 | 5.41 to 5.46 | 0.36 | 0.01 | 0.939 | Sc 73% |
| 61 | 6.49 to 6.58 | 1.36 | 0.06 | 0.913 | H 99% |
| 62 | 7.52 to 7.61 | 0.53 | 0.01 | 0.887 | Sc 63% |
| 63 | 9.79 to 9.86 | 1.74 | 0.02 | 0.817 | H 98% |
| 64 | 10.26 to 10.38 | 1.51 | 0.25 | 0.800 | H 97% |
| 65 | 10.40 to 10.72 | 2.13 | 0.19 | 0.794 | H 98% |
| 66 | 10.88 to 10.97 | 0.80 | 0.03 | 0.780 | H 96% |
| 67 | 11.12 to 11.42 | 1.04 | 0.33 | 0.768 | H 99% |
| 68 | 11.43 to 12.16 | 1.12 | 0.26 | 0.750 | H 99% |
| 69 | 12.05 to 12.32 | 0.58 | 0.19 | 0.736 | H 97% |
| 70 | 12.41 to 12.56 | 1.00 | 0.16 | 0.724 | H 99% |
| 71 | 12.56 to 12.70 | 1.00 | 0.09 | 0.720 | H 100% |
| 72 | 12.85 to 13.01 | 0.27 | 0.06 | 0.709 | H 99% |
| 73 | 13.72 to 14.04 | 0.55 | 0.06 | 0.672 | H 99% |
| 74 | 13.99 to 14.20 | 0.78 | 0.17 | 0.665 | H 99% |
| 75 | 14.20 to 14.31 | 1.08 | 0.11 | 0.660 | H 99% |
| 76 | 14.30 to 14.43 | 0.86 | 0.03 | 0.655 | H 98% |
| 77 | 14.65 to 14.99 | 0.59 | 0.05 | 0.639 | H 99% |
| 78 | 15.11 to 15.32 | 0.61 | 0.09 | 0.624 | H 99% |
| 79 | 15.55 to 15.60 | 0.67 | 0.01 | 0.611 | H 99% |
| 80 | 15.71 to 16.21 | 0.99 | 0.23 | 0.595 | H 100% |
| 81 | 16.10 to 16.56 | 1.25 | 0.19 | 0.585 | H 99% |
| 82 | 16.36 to 17.05 | 0.97 | 0.20 | 0.571 | H 99% |
| 83 | 17.14 to 17.41 | 1.25 | 0.13 | 0.549 | H 99% |
| 84 | 17.30 to 17.52 | 1.00 | 0.11 | 0.542 | H 99% |
| 85 | 17.52 to 17.84 | 1.13 | 0.20 | 0.535 | H 98% |
| 86 | 17.80 to 18.37 | 0.96 | 0.22 | 0.520 | H 98% |
| 87 | 18.30 to 18.68 | 1.09 | 0.09 | 0.505 | H 99% |
| 88 | 18.61 to 18.84 | 1.05 | 0.09 | 0.497 | H 99% |
| 89 | 18.82 to 19.06 | 1.12 | 0.08 | 0.491 | H 99% |
| 90 | 18.98 to 19.24 | 1.19 | 0.14 | 0.483 | H 99% |
| 91 | 19.22 to 19.36 | 0.99 | 0.18 | 0.478 | H 99% |
| 92 | 19.28 to 19.61 | 1.08 | 0.11 | 0.472 | H 100% |
| 93 | 19.66 to 20.22 | 0.89 | 0.07 | 0.456 | H 99% |
| 94 | 20.36 to 20.54 | 0.63 | 0.03 | 0.439 | H 99% |
| 95 | 20.46 to 20.71 | 0.77 | 0.06 | 0.435 | H 99% |
| 96 | 20.86 to 21.17 | 0.90 | 0.05 | 0.420 | H 99% |
| 97 | 21.24 to 21.50 | 0.62 | 0.08 | 0.407 | H 98% |
| 98 | 21.50 to 21.56 | 0.47 | 0.06 | 0.405 | H 98% |
| 99 | 21.56 to 21.68 | 0.64 | 0.12 | 0.402 | H 99% |
| 100 | 21.73 to 21.75 | 0.35 | 0.03 | 0.398 | H 98% |
| 101 | 21.84 to 22.12 | 0.48 | 0.06 | 0.390 | H 99% |
| 102 | 22.18 to 22.35 | 0.19 | 0.07 | 0.381 | H 97% |
| 103 | 22.30 to 22.56 | 0.25 | 0.11 | 0.377 | H 98% |
| 104 | 22.49 to 22.73 | 0.49 | 0.08 | 0.372 | H 99% |
| 105 | 22.79 to 22.94 | 0.41 | 0.03 | 0.364 | H 99% |
| 106 | 23.14 to 23.20 | 0.28 | 0.02 | 0.354 | H 98% |
| 107 | 23.20 to 23.29 | 0.24 | 0.03 | 0.353 | H 98% |
| 108 | 23.41 to 23.60 | 0.26 | 0.04 | 0.345 | H 99% |
| 109 | 23.64 to 23.73 | 0.36 | 0.02 | 0.340 | H 98% |
| 110 | 23.72 to 23.86 | 0.30 | 0.03 | 0.337 | H 99% |
| 111 | 24.24 to 24.28 | 0.07 | 0.02 | 0.324 | H 100% |
| 112 | 24.35 to 24.45 | 0.41 | 0.02 | 0.320 | H 99% |
| 113 | 24.44 to 24.67 | 0.53 | 0.02 | 0.315 | H 99% |
| 114 | 24.84 to 24.89 | 0.46 | 0.00 | 0.308 | H 99% |
| 115 | 25.09 to 25.13 | 0.36 | 0.01 | 0.301 | H 100% |
| 116 | 25.43 to 25.51 | 0.46 | 0.01 | 0.292 | H 99% |
| 117 | 25.63 to 25.71 | 0.50 | 0.01 | 0.287 | H 99% |
| 118 | 26.46 to 26.63 | 0.38 | 0.01 | 0.266 | H 100% |
| 119 | 26.97 to 27.12 | 0.46 | 0.02 | 0.254 | H 100% |
| 120 | 27.17 to 27.26 | 0.43 | 0.02 | 0.250 | H 99% |
| 121 | 27.38 to 27.55 | 0.48 | 0.02 | 0.245 | H 99% |
| 122 | 27.95 to 27.99 | 0.45 | 0.01 | 0.233 | H 100% |
| 123 | 28.13 to 28.26 | 0.19 | 0.06 | 0.229 | H 100% |
| 124 | 28.41 to 28.65 | 0.63 | 0.05 | 0.222 | H 99% |
| 125 | 30.30 to 30.59 | 0.19 | 0.00 | 0.185 | H 97% |
| 126 | 31.82 to 32.01 | 0.58 | 0.00 | 0.160 | H 99% |
| 127 | 33.12 to 33.16 | 0.51 | 0.00 | 0.141 | H 98% |
| 128 | 35.77 to 35.85 | 0.40 | 0.00 | 0.107 | H 100% |
| 129 | 40.47 to 40.74 | 0.32 | 0.00 | 0.064 | H 96% |
| 130 | 42.19 to 42.53 | 0.43 | 0.00 | 0.053 | H 96% |
| 131 | 43.72 to 43.89 | 0.21 | 0.03 | 0.045 | H 97% |
| 132 | 43.93 to 44.27 | 0.44 | 0.03 | 0.043 | H 97% |
| 133 | 46.07 to 46.49 | 0.35 | 0.01 | 0.033 | H 100% |
| 134 | 47.47 to 47.60 | 0.26 | 0.00 | 0.029 | H 97% |
| 135 | 47.93 to 48.29 | 0.32 | 0.00 | 0.027 | H 100% |
| 136 | 49.09 to 49.19 | 0.33 | 0.00 | 0.024 | H 97% |
| 137 | 49.53 to 49.91 | 0.41 | 0.01 | 0.022 | H 100% |
| 138 | 51.93 to 52.01 | 0.13 | 0.00 | 0.017 | H 100% |
| 139 | 52.29 to 52.34 | 0.08 | 0.00 | 0.016 | H 99% |
| 140 | 52.99 to 53.05 | 0.12 | 0.00 | 0.015 | H 99% |
| 141 | 53.84 to 53.89 | 0.16 | 0.00 | 0.013 | H 99% |
| 142 | 54.09 to 54.15 | 0.27 | 0.00 | 0.013 | H 100% |
| 143 | 55.30 to 55.32 | 0.12 | 0.00 | 0.011 | H 100% |
| 144 | 55.38 to 55.42 | 0.22 | 0.00 | 0.011 | H 100% |

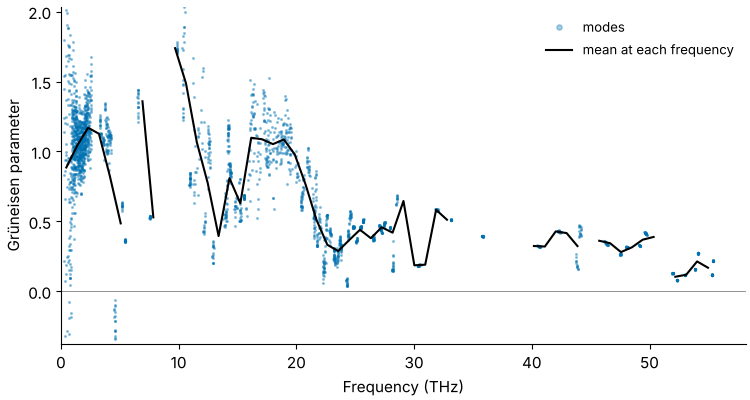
The volume Grüneisen parameters of 2,500 modes of ordering F1-1 picked at random from the mesh, of which 27 lie outside the plot. A positive one softens as the crystal swells. Modes with a negative one hold 1.7% of the heat capacity at 300 K.

#### Expansion to first order

Warming at a fixed cell builds up a thermal pressure, positive in compression, whose slope with temperature is Σ c·γᵢ/V over the modes, where c is a mode's heat capacity. Letting the cell yield turns that into α = S·Σ c·γ/V. At 300 K, Cv = 1.9159 k per atom and V = 22.455 Å³ per atom, so Cv/V = 1.1780 MPa/K.

| Direction | γ, weighted by heat capacity | Thermal pressure's slope (MPa/K) | α (10⁻⁶/K) |
| --- | --- | --- | --- |
| xx | 0.923 | 1.088 | 19.84 |
| yy | 0.933 | 1.099 | 27.76 |
| zz | 0.991 | 1.168 | 45.16 |
| yz | 0.242 | 0.285 | 58.84 |
| xz | 0.212 | 0.250 | 16.52 |
| xy | −0.034 | −0.040 | −19.56 |

The first three add up to a volume coefficient of 92.8×10⁻⁶/K, and the shears are engineering strains. The tensor's principal values are −1.8, 27.4, 67.2×10⁻⁶/K. Zero-point motion alone swells the static cell by 2.93% in volume. The heat capacity at constant pressure adds T·V·α·C·α, which is 0.0617 k per atom at 300 K.

| T (K) | γ = αBV/Cv | α along a (10⁻⁶/K) | along b | along c | α volume | Volume over the static one (%) | Cp (J/(K mol of atoms)) |
| --- | --- | --- | --- | --- | --- | --- | --- |
| 30 | 1.098 | −4.48 | 18.36 | 1.08 | 37.55 | 2.976 | 5.559 |
| 40 | 1.088 | −1.24 | 21.11 | 2.47 | 46.17 | 3.018 | 6.909 |
| 50 | 1.078 | 1.30 | 22.62 | 3.15 | 51.73 | 3.067 | 7.819 |
| 75 | 1.058 | 5.66 | 24.10 | 3.48 | 59.51 | 3.208 | 9.182 |
| 100 | 1.046 | 8.51 | 24.69 | 3.51 | 64.34 | 3.363 | 10.070 |
| 125 | 1.036 | 10.69 | 25.25 | 3.75 | 68.58 | 3.529 | 10.868 |
| 150 | 1.025 | 12.53 | 25.92 | 4.25 | 72.71 | 3.705 | 11.679 |
| 200 | 0.998 | 15.57 | 27.43 | 5.70 | 80.52 | 4.089 | 13.355 |
| 250 | 0.970 | 17.98 | 28.92 | 7.31 | 87.26 | 4.509 | 14.978 |
| 300 | 0.945 | 19.84 | 30.25 | 8.77 | 92.76 | 4.959 | 16.443 |
| 350 | 0.923 | 21.27 | 31.40 | 10.03 | 97.17 | 5.435 | 17.727 |
| 400 | 0.905 | 22.38 | 32.38 | 11.08 | 100.69 | 5.930 | 18.843 |
| 450 | 0.890 | 23.25 | 33.22 | 11.94 | 103.53 | 6.440 | 19.814 |

Under 30 K the mesh is too coarse for the few modes that count. By 500 K the strain from warming has passed 1.7% in the mean or 3% in one direction, and a theory of first order gives no value.

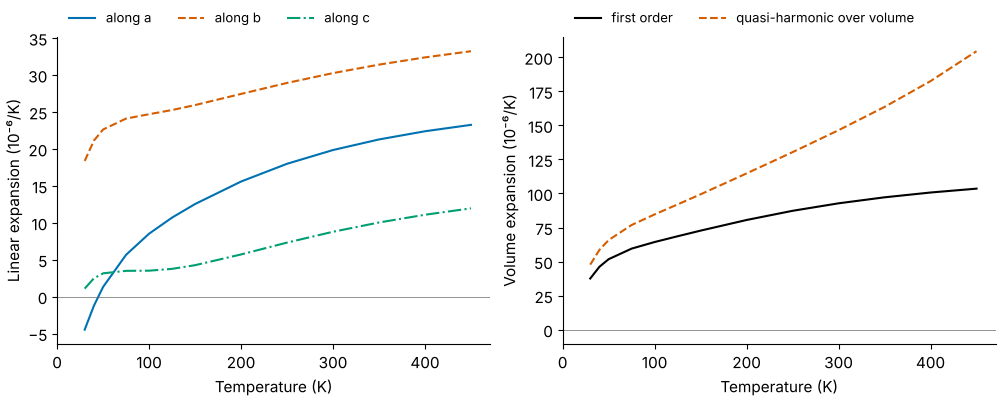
The coefficients of thermal expansion of ordering F1-1, along the conventional cell's axes to first order (left) and of its volume (right). The first-order curves end before the strain from warming passes 1.7% in the mean or 3% in one direction. The quasi-harmonic curve ends where its least free energy leaves the volumes in the fit, or at 1,000 K.

#### The quasi-harmonic approximation over volume

At each of these volumes the cell's shape and the atoms were relaxed in the static potential, and the phonons were calculated again. Energies are in meV per atom, the static one being measured from the static minimum.

| Change (%) | Volume (Å³/atom) | Static energy | Static pressure (GPa) | Lowest mode (THz) | Mean (THz) | Phonons' free energy at 0 K | 300 K | 600 K | 900 K | In the fit |
| --- | --- | --- | --- | --- | --- | --- | --- | --- | --- | --- |
| −3.5 | 21.669 | 1.11 | 0.472 | 0.12 | 16.048 | 99.55 | 51.24 | −51.47 | −186.83 | no |
| −2.0 | 22.006 | 0.35 | 0.256 | 0.12 | 15.914 | 98.72 | 49.85 | −53.72 | −190.03 | no |
| −1.0 | 22.231 | 0.09 | 0.124 | 0.12 | 15.827 | 98.18 | 48.82 | −55.43 | −192.49 | no |
| 0.0 | 22.455 | 0.00 | 0.000 | 0.11 | 15.732 | 97.59 | 47.61 | −57.51 | −195.48 | yes |
| 1.0 | 22.680 | 0.08 | −0.116 | 0.11 | 15.660 | 97.15 | 46.97 | −58.49 | −196.85 | yes |
| 2.0 | 22.904 | 0.32 | −0.227 | 0.11 | 15.584 | 96.68 | 46.17 | −59.79 | −198.70 | yes |
| 3.5 | 23.241 | 0.97 | −0.386 | 0.11 | 15.464 | 95.93 | 44.78 | −62.11 | −202.03 | yes |
| 5.0 | 23.578 | 1.93 | −0.526 | 0.10 | 15.346 | 95.20 | 43.33 | −64.57 | −205.56 | yes |
| 7.0 | 24.027 | 3.64 | −0.689 | 0.10 | 15.203 | 94.31 | 41.65 | −67.39 | −209.61 | yes |
| 9.5 | 24.589 | 6.37 | −0.865 | 0.09 | 15.029 | 93.23 | 39.65 | −70.77 | −214.45 | yes |

Modes that are imaginary or under 0.1 THz are left out of the sums, and take their entropy with them. So the fit uses the longest run of volumes round the static one in which a real lowest mode keeps a third of its frequency, the share that is left out changes by under 0.05%, the cell relaxed, and the results lie on smooth curves.

The static energy is fitted by a third-order Birch–Murnaghan curve, which gives the calculated pressures within 0.01 GPa, and the phonons' free energy by a parabola, which misses it at 300 K by at most 0.145 meV per atom. Their sum F is least at the equilibrium volume. There B = V·∂²F/∂V², α = (∂s/∂V)/B with s the entropy, and Cp = Cv + T·V·B·α².

| T (K) | Volume (Å³/atom) | B (GPa) | α volume (10⁻⁶/K) | The same to first order | Cp (J/(K mol of atoms)) |
| --- | --- | --- | --- | --- | --- |
| 0 | 23.1375 | 11.0 | 0.0 | 0.0 | 0.000 |
| 50 | 23.1785 | 10.8 | 65.8 | 51.7 | 7.946 |
| 75 | 23.2201 | 10.7 | 76.8 | 59.5 | 9.288 |
| 100 | 23.2671 | 10.5 | 84.6 | 64.3 | 10.193 |
| 125 | 23.3188 | 10.3 | 91.9 | 68.6 | 11.029 |
| 150 | 23.3743 | 10.1 | 99.4 | 72.7 | 11.887 |
| 200 | 23.5001 | 9.7 | 114.7 | 80.5 | 13.670 |
| 250 | 23.6441 | 9.3 | 130.3 | 87.3 | 15.408 |
| 300 | 23.8084 | 8.8 | 146.4 | 92.8 | 17.013 |
| 350 | 23.9934 | 8.2 | 163.5 | 97.2 | 18.477 |
| 400 | 24.2014 | 7.6 | 182.5 | 100.7 | 19.833 |
| 450 | 24.4366 | 7.0 | 204.4 | 103.5 | 21.132 |

By 500 K the least free energy has left the volumes in the fit, and no value is given.

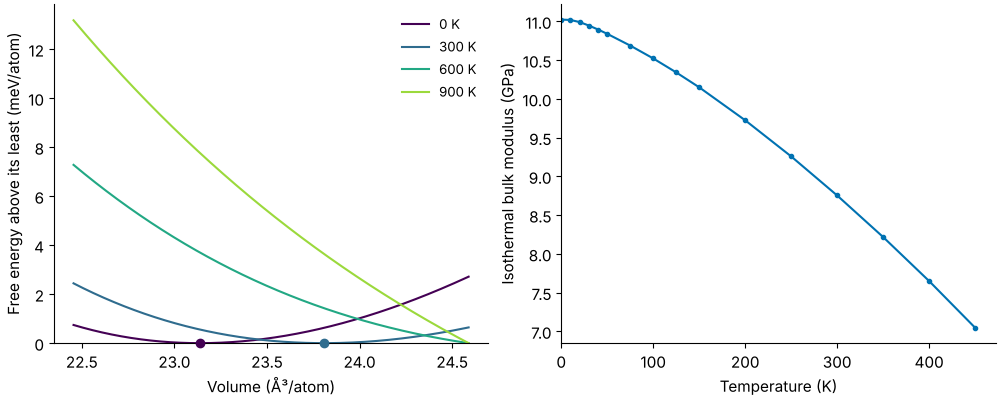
The fitted quasi-harmonic free energy of ordering F1-1 against volume, each curve measured from its own lowest value, with a dot on each minimum that lies inside the range (left). The bulk modulus is the curvature at the minimum (right).

#### Error bars

The first-order calculation was repeated with a supercell of 192 atoms, a mesh of 6×4×6 and strains of ±1.0%. Its lowest mode is 0.15 THz. At 300 K the two runs give the following.

| Run | α along a (10⁻⁶/K) | along b | along c | α volume | γ = αBV/Cv | Static B (GPa) | Cp (J/(K mol of atoms)) | Entropy (J/(K mol of atoms)) |
| --- | --- | --- | --- | --- | --- | --- | --- | --- |
| Main | 19.84 | 30.25 | 8.77 | 92.76 | 0.94 | 12.00 | 16.44 | 26.97 |
| Repeated | 52.31 | 10.41 | 28.42 | 98.08 | 1.01 | 12.11 | 16.52 | 26.98 |

The fit over volume was repeated without an outer volume.

| Fit | B (GPa) | α volume (10⁻⁶/K) |
| --- | --- | --- |
| All volumes | 8.75 | 146.43 |
| Without the smallest | 10.02 | 127.89 |
| Without the largest | 6.49 | 232.13 |

The potential was tested against r²SCAN+rVV10 (with parallel spins, and U = 1.50 eV on Fe, from the calculation of U) in a cell of 48 atoms of ordering F1-1, at rest and with every atom moved at random by about 0.06 Å along each axis, one way and then the opposite way. The part of the forces that changes sign is harmonic, and the part that keeps its sign is anharmonic.

| Part | DFT's rms force (eV/Å) | The potential's over DFT's, by least squares | Rms miss |
| --- | --- | --- | --- |
| Harmonic | 0.4797 | 1.03 | 4% |
| Anharmonic | 0.1372 | 1.00 | 2% |

Scaling each set of constants to match DFT gives a further row. The expansion goes as the cubic constants over the square of the harmonic ones, γ as their plain ratio, B as the harmonic ones, and the entropy as −1.5R times their logarithm.

| Value | Source | Arithmetic | Change |
| --- | --- | --- | --- |
| Volume expansion, first order (10⁻⁶/K) | supercell, mesh and strain | 98.08 − 92.76 | 5.32 |
| Volume expansion, first order (10⁻⁶/K) | the two theories | 146.43 − 92.76 | 53.67 |
| Volume expansion, first order (10⁻⁶/K) | the overall force ratio to DFT | 92.76 × (1.03²/1.00 − 1) | 5.65 |
| Volume expansion, quasi-harmonic over volume (10⁻⁶/K) | the two theories | 92.76 − 146.43 | −53.67 |
| Volume expansion, quasi-harmonic over volume (10⁻⁶/K) | the fit's range | 232.13 − 146.43 | 85.70 |
| Volume expansion, quasi-harmonic over volume (10⁻⁶/K) | the overall force ratio to DFT | 146.43 × (1.03²/1.00 − 1) | 8.92 |
| Grüneisen parameter, αBV/Cv | supercell, mesh and strain | 1.01 − 0.94 | 0.07 |
| Grüneisen parameter, αBV/Cv | the two theories | 53.67 × 0.0102, which is BV/Cv in 10⁶ K | 0.55 |
| Grüneisen parameter, αBV/Cv | the overall force ratio to DFT | 0.94 × (1.03/1.00 − 1) | 0.03 |
| Cp (J/(K mol of atoms)) | supercell, mesh and strain | 16.52 − 16.44 | 0.08 |
| Cp (J/(K mol of atoms)) | the expansion's bar | 2 × 54.23/96.32 × 0.51, which is Cp − Cv; 96.32 is the sum of the principal expansions without their signs | 0.57 |
| Vibrational entropy (J/(K mol of atoms)) | supercell, mesh and strain | 26.98 − 26.97 | 0.01 |
| Vibrational entropy (J/(K mol of atoms)) | the overall force ratio to DFT | 1.5R × ln 1.03 | 0.37 |
| Static bulk modulus (GPa) | supercell, mesh and strain | 12.11 − 12.00 | 0.11 |
| Static bulk modulus (GPa) | the overall force ratio to DFT | 12.00 × (1/1.03 − 1) | −0.35 |
| Bulk modulus, quasi-harmonic over volume (GPa) | the fit's range | 6.49 − 8.75 | −2.26 |
| Bulk modulus, quasi-harmonic over volume (GPa) | the overall force ratio to DFT | 8.75 × (1/1.03 − 1) | −0.25 |

A value's bar is the root of the sum of the squares of its changes, and at least one in the last place that is printed.

### Ordering F1-2

The ordering (P1, 48 atoms) was taken from DFT and relaxed again in the learned potential, since phonons need a structure at rest in the forces that are used. Its volume went from 22.511 to 22.441 Å³ per atom, a change of −0.3%, and the furthest that an atom moved within the cell was 0.174 Å. The conventional cell is then a = 10.884, b = 11.192 and c = 11.248 Å, with α = 109.1°, β = 117.6° and γ = 97.8°.

The force constants come from moving each of the 48 atoms of the primitive cell by ±0.02 Å along three axes, in a supercell of 240 atoms whose shortest repeat is 18.0 Å. On a mesh of 8×6×8 wave vectors, which avoids Γ, the frequencies reach 55.44 THz and average 15.64 THz. The lowest is 0.13 THz, so none is imaginary.

The mesh's modes are spread as follows, per atom of the crystal. Each mode is divided among the elements by their shares of its kinetic energy.

| Frequency (THz) | All | H | Sc | Fe | Co | Ga | Cs |
| --- | --- | --- | --- | --- | --- | --- | --- |
| 0.00 to 1.85 | 0.7084 | 0.0048 | 0.0038 | 0.0066 | 0.0050 | 0.0220 | 0.6662 |
| 1.85 to 3.70 | 0.4106 | 0.0076 | 0.0036 | 0.0196 | 0.0241 | 0.0368 | 0.3188 |
| 3.70 to 5.54 | 0.1310 | 0.0278 | 0.0376 | 0.0245 | 0.0283 | 0.0004 | 0.0123 |
| 5.54 to 7.39 | 0.0417 | 0.0241 | 0.0109 | 0.0062 | 0.0000 | 0.0000 | 0.0004 |
| 7.39 to 9.24 | 0.0208 | 0.0178 | 0.0019 | 0.0009 | 0.0000 | 0.0000 | 0.0002 |
| 9.24 to 11.09 | 0.0630 | 0.0621 | 0.0001 | 0.0000 | 0.0003 | 0.0002 | 0.0003 |
| 11.09 to 12.94 | 0.1036 | 0.1026 | 0.0004 | 0.0001 | 0.0001 | 0.0000 | 0.0004 |
| 12.94 to 14.79 | 0.1441 | 0.1424 | 0.0006 | 0.0006 | 0.0001 | 0.0000 | 0.0004 |
| 14.79 to 16.63 | 0.0964 | 0.0957 | 0.0003 | 0.0002 | 0.0000 | 0.0000 | 0.0002 |
| 16.63 to 18.48 | 0.0946 | 0.0936 | 0.0006 | 0.0002 | 0.0001 | 0.0000 | 0.0002 |
| 18.48 to 20.33 | 0.1213 | 0.1206 | 0.0004 | 0.0001 | 0.0000 | 0.0000 | 0.0002 |
| 20.33 to 22.18 | 0.1278 | 0.1266 | 0.0003 | 0.0002 | 0.0003 | 0.0003 | 0.0001 |
| 22.18 to 24.03 | 0.2283 | 0.2243 | 0.0004 | 0.0007 | 0.0012 | 0.0017 | 0.0001 |
| 24.03 to 25.88 | 0.1458 | 0.1450 | 0.0001 | 0.0001 | 0.0004 | 0.0001 | 0.0001 |
| 25.88 to 27.72 | 0.1250 | 0.1245 | 0.0002 | 0.0002 | 0.0001 | 0.0000 | 0.0000 |
| 27.72 to 29.57 | 0.0208 | 0.0205 | 0.0003 | 0.0000 | 0.0000 | 0.0000 | 0.0000 |
| 29.57 to 31.42 | 0.0417 | 0.0407 | 0.0008 | 0.0001 | 0.0000 | 0.0000 | 0.0000 |
| 31.42 to 33.27 | 0.0208 | 0.0207 | 0.0002 | 0.0000 | 0.0000 | 0.0000 | 0.0000 |
| 35.12 to 36.97 | 0.0208 | 0.0207 | 0.0001 | 0.0000 | 0.0000 | 0.0000 | 0.0000 |
| 40.66 to 42.51 | 0.0417 | 0.0402 | 0.0000 | 0.0006 | 0.0008 | 0.0000 | 0.0000 |
| 42.51 to 44.36 | 0.0208 | 0.0201 | 0.0000 | 0.0000 | 0.0007 | 0.0000 | 0.0000 |
| 44.36 to 46.21 | 0.0417 | 0.0403 | 0.0000 | 0.0007 | 0.0007 | 0.0000 | 0.0000 |
| 46.21 to 48.06 | 0.0217 | 0.0210 | 0.0000 | 0.0007 | 0.0000 | 0.0000 | 0.0000 |
| 48.06 to 49.90 | 0.0200 | 0.0199 | 0.0000 | 0.0000 | 0.0000 | 0.0000 | 0.0000 |
| 49.90 to 51.75 | 0.0417 | 0.0415 | 0.0000 | 0.0001 | 0.0000 | 0.0000 | 0.0000 |
| 51.75 to 53.60 | 0.1042 | 0.1035 | 0.0000 | 0.0001 | 0.0000 | 0.0006 | 0.0000 |
| 53.60 to 55.45 | 0.0417 | 0.0414 | 0.0000 | 0.0000 | 0.0000 | 0.0003 | 0.0000 |

#### Heat capacity and entropy

With x = hν/kT, a mode adds k·x²eˣ/(eˣ − 1)² to the heat capacity, k[x/(eˣ − 1) − ln(1 − e⁻ˣ)] to the entropy, and hν/2 + kT ln(1 − e⁻ˣ) to the free energy. These are averaged over the mesh, and given per atom. The mean square frequency is 476.03 THz², which corresponds to a Debye temperature of (h/k)·√(5⟨ν²⟩/3) = 1352 K.

| T (K) | Free energy (meV) | Energy (meV) | Entropy (k) | Cv (k) | Cv (J/(g K)) |
| --- | --- | --- | --- | --- | --- |
| 0 | 97.01 | 97.01 | 0.0000 | 0.0000 | 0.0000 |
| 30 | 96.62 | 97.75 | 0.4337 | 0.6673 | 0.1117 |
| 40 | 96.16 | 98.39 | 0.6494 | 0.8286 | 0.1387 |
| 50 | 95.51 | 99.16 | 0.8466 | 0.9368 | 0.1568 |
| 75 | 93.22 | 101.37 | 1.2604 | 1.0979 | 0.1838 |
| 100 | 90.14 | 103.85 | 1.5911 | 1.2026 | 0.2013 |
| 125 | 86.40 | 106.54 | 1.8696 | 1.2959 | 0.2169 |
| 150 | 82.11 | 109.43 | 2.1141 | 1.3897 | 0.2326 |
| 200 | 72.06 | 115.83 | 2.5400 | 1.5804 | 0.2646 |
| 250 | 60.30 | 123.04 | 2.9124 | 1.7616 | 0.2949 |
| 300 | 47.01 | 130.98 | 3.2482 | 1.9221 | 0.3217 |
| 350 | 32.35 | 139.57 | 3.5551 | 2.0597 | 0.3448 |
| 400 | 16.41 | 148.70 | 3.8380 | 2.1767 | 0.3644 |
| 450 | −0.70 | 158.30 | 4.1002 | 2.2759 | 0.3810 |
| 500 | −18.90 | 168.29 | 4.3445 | 2.3604 | 0.3951 |
| 600 | −58.28 | 189.24 | 4.7873 | 2.4944 | 0.4175 |
| 700 | −101.26 | 211.18 | 5.1796 | 2.5936 | 0.4341 |
| 800 | −147.43 | 233.87 | 5.5311 | 2.6681 | 0.4466 |
| 900 | −196.49 | 257.12 | 5.8488 | 2.7251 | 0.4562 |
| 1000 | −248.15 | 280.80 | 6.1383 | 2.7692 | 0.4636 |

#### Stiffness

The cell was strained by ±0.6% in each of the six Voigt directions, with shears as engineering strains, and its atoms were relaxed each time. x, y and z are the Cartesian axes in which the conventional cell's unit vectors are a = (1.000, 0.001, 0.002), b = (−0.138, 0.990, −0.001), c = (−0.465, −0.394, 0.793). Stresses are in GPa, and positive in tension.

| Strain | xx | yy | zz | yz | xz | xy | Energy (meV/atom) | Largest shift (Å) |
| --- | --- | --- | --- | --- | --- | --- | --- | --- |
| +xx | 0.115 | 0.036 | 0.060 | 0.005 | 0.008 | 0.000 | 0.049 | 0.042 |
| −xx | −0.122 | −0.042 | −0.058 | −0.004 | −0.009 | −0.002 | 0.050 | 0.032 |
| +yy | 0.037 | 0.121 | 0.050 | −0.003 | −0.001 | 0.000 | 0.052 | 0.035 |
| −yy | −0.042 | −0.133 | −0.049 | 0.004 | 0.000 | −0.001 | 0.056 | 0.024 |
| +zz | 0.058 | 0.049 | 0.113 | −0.012 | 0.009 | 0.008 | 0.047 | 0.044 |
| −zz | −0.061 | −0.051 | −0.122 | 0.011 | −0.009 | −0.009 | 0.050 | 0.033 |
| +yz | 0.004 | −0.004 | −0.010 | 0.038 | 0.005 | −0.001 | 0.016 | 0.014 |
| −yz | −0.005 | 0.002 | 0.012 | −0.037 | −0.005 | 0.001 | 0.015 | 0.015 |
| +xz | 0.008 | −0.002 | 0.009 | 0.005 | 0.038 | −0.002 | 0.015 | 0.025 |
| −xz | −0.009 | −0.001 | −0.008 | −0.005 | −0.038 | 0.002 | 0.015 | 0.029 |
| +xy | 0.001 | −0.001 | 0.010 | 0.000 | −0.002 | 0.030 | 0.013 | 0.017 |
| −xy | −0.002 | −0.001 | −0.008 | 0.001 | 0.002 | −0.031 | 0.012 | 0.018 |

Each column of the stiffness is the difference between two such stresses over 0.012. So C₁₁ = (0.115 − (−0.122))/0.012 = 19.7 GPa. Making the matrix symmetric and giving it the relaxed structure's symmetry changes no entry by more than 0.1 GPa.

| C (GPa) | xx | yy | zz | yz | xz | xy |
| --- | --- | --- | --- | --- | --- | --- |
| xx | 19.7 | 6.5 | 9.8 | 0.7 | 1.4 | 0.2 |
| yy | 6.5 | 21.2 | 8.3 | −0.6 | −0.1 | 0.1 |
| zz | 9.8 | 8.3 | 19.6 | −1.9 | 1.5 | 1.4 |
| yz | 0.7 | −0.6 | −1.9 | 6.2 | 0.8 | −0.1 |
| xz | 1.4 | −0.1 | 1.5 | 0.8 | 6.3 | −0.4 |
| xy | 0.2 | 0.1 | 1.4 | −0.1 | −0.4 | 5.1 |

Its least eigenvalue is 4.4 GPa, so it resists every strain. Its inverse is the compliance S, and one over the sum of S's upper left nine entries is the static bulk modulus under even pressure, 11.9 GPa.

#### Grüneisen parameters

The force constants were calculated again in each of the twelve strained cells. A mode with eigenvector e and angular frequency ω then has γᵢ = −⟨e|∂D/∂εᵢ|e⟩/(2ω²) = −∂ln ω/∂εᵢ, where D is the dynamical matrix, and its volume parameter is the mean of γ along x, y and z. The optical modes at Γ are these. Modes within 0.005 THz share their mean. No separate long-range electric term is added to the phonons, so the splitting of longitudinal from transverse optical modes is missing at Γ and rough near it.

| Mode | THz | Mostly | γ xx | γ yy | γ zz | γ volume |
| --- | --- | --- | --- | --- | --- | --- |
| 4 | 0.64 | Cs 96% | −3.90 | 7.62 | 0.44 | 1.39 |
| 5 | 0.78 | Cs 93% | 4.35 | 3.99 | −0.24 | 2.70 |
| 6 | 0.80 | Cs 91% | 2.03 | 1.72 | 2.61 | 2.12 |
| 7 | 0.85 | Cs 95% | 2.45 | 1.90 | 0.75 | 1.70 |
| 8 | 0.93 | Cs 96% | 1.95 | 1.16 | −0.09 | 1.01 |
| 9 | 0.96 | Cs 96% | 1.95 | 1.40 | 0.97 | 1.44 |
| 10 | 1.01 | Cs 99% | 1.71 | 2.72 | 1.44 | 1.96 |
| 11 | 1.05 | Cs 94% | 1.77 | 1.43 | 1.92 | 1.70 |
| 12 | 1.11 | Cs 98% | 1.75 | 2.33 | 1.38 | 1.82 |
| 13 | 1.14 | Cs 96% | 1.47 | 1.13 | 0.81 | 1.14 |
| 14 | 1.17 | Cs 97% | 0.97 | 1.23 | 0.15 | 0.78 |
| 15 | 1.20 | Cs 97% | 1.09 | 0.52 | 1.24 | 0.95 |
| 16 | 1.23 | Cs 99% | 2.16 | 1.93 | 0.73 | 1.61 |
| 17 | 1.26 | Cs 93% | 1.09 | 1.70 | 0.92 | 1.24 |
| 18 | 1.27 | Cs 96% | 1.09 | 1.70 | 0.92 | 1.24 |
| 19 | 1.34 | Cs 95% | 1.48 | 1.49 | 0.69 | 1.22 |
| 20 | 1.35 | Cs 96% | 1.54 | 0.77 | 0.81 | 1.04 |
| 21 | 1.40 | Cs 93% | 1.05 | 1.22 | 0.58 | 0.95 |
| 22 | 1.42 | Cs 95% | 0.90 | 0.68 | 0.62 | 0.73 |
| 23 | 1.44 | Cs 97% | 1.62 | 1.27 | 0.72 | 1.20 |
| 24 | 1.48 | Cs 95% | 1.83 | 1.11 | 1.24 | 1.39 |
| 25 | 1.51 | Cs 95% | 1.91 | 1.50 | 0.99 | 1.47 |
| 26 | 1.56 | Cs 91% | 1.10 | 1.17 | 1.33 | 1.20 |
| 27 | 1.59 | Cs 92% | 1.60 | 1.12 | 0.68 | 1.13 |
| 28 | 1.60 | Cs 99% | 1.72 | 1.05 | 1.66 | 1.48 |
| 29 | 1.64 | Cs 89% | 1.51 | 1.62 | 0.90 | 1.34 |
| 30 | 1.70 | Cs 95% | 1.29 | 0.52 | 1.15 | 0.99 |
| 31 | 1.72 | Cs 93% | 2.16 | 1.30 | 1.43 | 1.63 |
| 32 | 1.77 | Cs 78% | 1.97 | 1.18 | 1.39 | 1.51 |
| 33 | 1.80 | Cs 96% | 1.33 | 1.13 | 1.60 | 1.35 |
| 34 | 1.86 | Cs 86% | 1.69 | 1.29 | 0.96 | 1.31 |
| 35 | 1.88 | Cs 93% | 2.88 | 3.03 | 0.71 | 2.21 |
| 36 | 1.92 | Cs 95% | 1.88 | 1.50 | 0.79 | 1.39 |
| 37 | 1.94 | Cs 97% | 1.47 | 1.02 | 0.79 | 1.09 |
| 38 | 1.95 | Cs 90% | 2.08 | 1.26 | 1.55 | 1.63 |
| 39 | 2.03 | Cs 99% | 1.12 | 1.28 | 1.50 | 1.30 |
| 40 | 2.05 | Cs 96% | 1.51 | 1.31 | 1.34 | 1.39 |
| 41 | 2.09 | Cs 97% | 1.95 | 1.28 | 0.87 | 1.37 |
| 42 | 2.12 | Cs 93% | 1.74 | 1.05 | 1.26 | 1.35 |
| 43 | 2.15 | Cs 92% | 1.14 | 1.06 | 1.49 | 1.23 |
| 44 | 2.20 | Cs 83% | 1.76 | 0.46 | 1.58 | 1.26 |
| 45 | 2.25 | Cs 92% | 2.30 | 2.35 | 0.84 | 1.83 |
| 46 | 2.31 | Cs 76% | 3.26 | 1.51 | 1.02 | 1.93 |
| 47 | 2.32 | Cs 93% | 1.39 | 1.01 | 1.44 | 1.28 |
| 48 | 2.33 | Cs 85% | 2.03 | 1.40 | 1.01 | 1.48 |
| 49 | 2.43 | Cs 96% | 1.44 | 0.69 | 1.62 | 1.25 |
| 50 | 2.50 | Cs 69% | 1.67 | 1.05 | 1.28 | 1.33 |
| 51 | 2.55 | Cs 53% | 1.84 | 1.23 | 2.06 | 1.71 |
| 52 | 3.06 | Fe 64% | 3.84 | 2.33 | 1.62 | 2.60 |
| 53 | 3.53 | Co 78% | 1.24 | 0.98 | 1.93 | 1.38 |
| 54 | 3.66 | Co 40% | 2.08 | 1.42 | 1.00 | 1.50 |
| 55 | 3.71 | Co 44% | 1.97 | 1.44 | 1.09 | 1.50 |
| 56 | 3.96 | Fe 62% | 1.01 | 2.60 | 0.60 | 1.40 |
| 57 | 4.27 | Co 76% | 1.24 | 1.14 | 0.96 | 1.11 |
| 58 | 5.05 | H 47% | 4.10 | 0.72 | 0.27 | 1.70 |
| 59 | 5.08 | H 55% | 5.03 | 0.71 | 0.29 | 2.01 |
| 60 | 5.19 | Sc 73% | 1.57 | −0.31 | 0.33 | 0.53 |
| 61 | 7.12 | H 99% | 3.48 | 0.88 | 2.37 | 2.24 |
| 62 | 7.29 | Sc 53% | 3.04 | 2.25 | 1.18 | 2.16 |
| 63 | 9.18 | H 86% | 10.87 | 7.64 | 2.55 | 7.02 |
| 64 | 9.96 | H 98% | 2.56 | 1.03 | 1.82 | 1.80 |
| 65 | 10.25 | H 99% | 1.56 | 3.18 | 1.65 | 2.13 |
| 66 | 11.06 | H 98% | 1.87 | 0.41 | 1.52 | 1.27 |
| 67 | 11.12 | H 99% | 1.31 | 1.12 | 2.80 | 1.74 |
| 68 | 11.63 | H 99% | 2.44 | −1.10 | 0.50 | 0.61 |
| 69 | 12.17 | H 98% | 0.64 | −1.01 | 0.44 | 0.02 |
| 70 | 12.47 | H 100% | 1.63 | −0.32 | 1.93 | 1.08 |
| 71 | 12.74 | H 99% | 0.88 | 0.03 | 0.97 | 0.63 |
| 72 | 12.98 | H 99% | 0.95 | 1.02 | 0.06 | 0.67 |
| 73 | 13.35 | H 99% | 2.06 | 2.11 | 0.11 | 1.43 |
| 74 | 13.84 | H 99% | −0.60 | 0.89 | 1.26 | 0.52 |
| 75 | 14.05 | H 98% | 0.06 | −0.58 | 0.72 | 0.06 |
| 76 | 14.30 | H 99% | 0.39 | 1.02 | 0.42 | 0.61 |
| 77 | 14.36 | H 99% | 1.34 | 1.09 | 0.67 | 1.03 |
| 78 | 14.70 | H 99% | 0.11 | −1.48 | 0.44 | −0.31 |
| 79 | 14.99 | H 99% | 0.58 | 0.78 | 0.81 | 0.72 |
| 80 | 15.46 | H 99% | 2.19 | 1.94 | 0.76 | 1.63 |
| 81 | 15.68 | H 100% | 1.05 | 1.72 | 0.72 | 1.17 |
| 82 | 15.92 | H 100% | 0.79 | 1.69 | 0.96 | 1.15 |
| 83 | 16.64 | H 100% | 0.81 | 1.29 | 0.94 | 1.01 |
| 84 | 16.97 | H 99% | 3.49 | 4.01 | −0.15 | 2.45 |
| 85 | 17.11 | H 100% | 1.01 | 1.40 | 1.36 | 1.26 |
| 86 | 17.43 | H 98% | 1.07 | 0.76 | 2.14 | 1.33 |
| 87 | 17.79 | H 98% | 1.40 | 0.48 | 1.05 | 0.98 |
| 88 | 18.49 | H 99% | 1.53 | 0.84 | 0.88 | 1.08 |
| 89 | 18.79 | H 99% | 1.40 | 1.07 | 0.83 | 1.10 |
| 90 | 18.97 | H 99% | 1.72 | 1.65 | 1.43 | 1.60 |
| 91 | 19.18 | H 100% | 1.51 | 1.24 | 1.59 | 1.45 |
| 92 | 19.56 | H 100% | 1.58 | 0.36 | 1.79 | 1.25 |
| 93 | 20.05 | H 99% | 0.95 | 1.22 | 0.87 | 1.01 |
| 94 | 20.74 | H 99% | 1.18 | 1.33 | 0.61 | 1.04 |
| 95 | 21.02 | H 99% | 0.59 | 0.87 | 1.46 | 0.97 |
| 96 | 21.03 | H 99% | 0.64 | 0.14 | 0.61 | 0.47 |
| 97 | 21.37 | H 99% | 0.56 | 0.87 | 0.77 | 0.74 |
| 98 | 21.57 | H 99% | 0.47 | 0.30 | 0.66 | 0.48 |
| 99 | 21.91 | H 99% | 1.05 | 0.90 | 0.89 | 0.95 |
| 100 | 22.15 | H 97% | 0.37 | 0.13 | 0.21 | 0.24 |
| 101 | 22.38 | H 97% | 0.40 | 0.38 | 0.21 | 0.33 |
| 102 | 22.51 | H 98% | 1.04 | 0.20 | 0.38 | 0.54 |
| 103 | 22.54 | H 98% | 0.77 | 0.86 | 0.35 | 0.66 |
| 104 | 22.81 | H 99% | −0.56 | −0.79 | 0.39 | −0.32 |
| 105 | 23.00 | H 98% | 0.52 | 0.11 | 0.63 | 0.42 |
| 106 | 23.05 | H 98% | 0.41 | 0.06 | 0.60 | 0.36 |
| 107 | 23.28 | H 99% | 0.56 | 0.40 | 0.31 | 0.42 |
| 108 | 23.37 | H 99% | 0.47 | 0.23 | 0.32 | 0.34 |
| 109 | 23.49 | H 98% | 0.31 | 0.09 | 0.44 | 0.28 |
| 110 | 23.79 | H 100% | 0.29 | 0.10 | 0.42 | 0.27 |
| 111 | 24.10 | H 100% | 0.45 | 0.89 | 0.41 | 0.58 |
| 112 | 24.27 | H 99% | 0.50 | 0.63 | 0.36 | 0.50 |
| 113 | 24.44 | H 100% | 0.18 | 0.06 | 0.20 | 0.15 |
| 114 | 24.80 | H 99% | −0.53 | −0.78 | 0.55 | −0.25 |
| 115 | 25.12 | H 99% | 0.52 | 0.68 | 0.38 | 0.53 |
| 116 | 25.20 | H 99% | 0.36 | 0.38 | 0.36 | 0.37 |
| 117 | 25.47 | H 100% | 0.30 | 0.09 | 0.44 | 0.28 |
| 118 | 26.05 | H 99% | 1.97 | 3.15 | 0.21 | 1.77 |
| 119 | 26.24 | H 100% | 0.46 | 0.37 | 0.25 | 0.36 |
| 120 | 26.59 | H 100% | −0.03 | 0.42 | 0.41 | 0.27 |
| 121 | 27.21 | H 100% | 0.34 | 0.62 | 0.42 | 0.46 |
| 122 | 27.35 | H 99% | 0.80 | 1.21 | 0.72 | 0.91 |
| 123 | 27.62 | H 100% | 0.77 | 1.21 | 0.72 | 0.90 |
| 124 | 28.75 | H 98% | 0.31 | 1.38 | 0.77 | 0.82 |
| 125 | 30.33 | H 97% | −0.13 | −0.47 | 0.52 | −0.03 |
| 126 | 31.27 | H 98% | −1.15 | −1.29 | 0.75 | −0.56 |
| 127 | 31.90 | H 99% | 0.42 | 0.64 | 0.57 | 0.54 |
| 128 | 35.70 | H 99% | 0.24 | 0.36 | 0.43 | 0.34 |
| 129 | 40.98 | H 96% | 0.21 | 0.30 | 0.25 | 0.25 |
| 130 | 41.75 | H 97% | 0.15 | 0.08 | −0.20 | 0.01 |
| 131 | 42.81 | H 97% | 0.16 | 0.51 | 0.51 | 0.40 |
| 132 | 44.74 | H 97% | 0.36 | 0.70 | 0.44 | 0.50 |
| 133 | 45.97 | H 97% | 0.32 | 0.35 | 0.36 | 0.34 |
| 134 | 47.67 | H 97% | 0.17 | 0.42 | 0.25 | 0.28 |
| 135 | 48.10 | H 100% | 0.21 | 0.30 | 0.21 | 0.24 |
| 136 | 50.23 | H 100% | 0.18 | 0.37 | 0.24 | 0.26 |
| 137 | 50.33 | H 99% | 0.04 | 0.12 | 0.16 | 0.11 |
| 138 | 51.83 | H 100% | 0.31 | 0.46 | 0.34 | 0.37 |
| 139 | 52.00 | H 100% | 0.15 | 0.42 | 0.28 | 0.29 |
| 140 | 52.31 | H 99% | 0.16 | 0.20 | −0.07 | 0.10 |
| 141 | 52.51 | H 100% | 0.21 | 0.44 | 0.17 | 0.28 |
| 142 | 53.02 | H 99% | 0.05 | 0.15 | 0.15 | 0.12 |
| 143 | 53.91 | H 99% | 0.12 | 0.17 | 0.13 | 0.14 |
| 144 | 55.43 | H 100% | 0.14 | 0.12 | 0.12 | 0.12 |

Over the whole mesh, with the branches numbered by frequency at each wave vector:

| Branch | Range (THz) | Mean γ | Its standard deviation | Heat capacity at 300 K (k) | Mostly |
| --- | --- | --- | --- | --- | --- |
| 1 | 0.13 to 0.56 | 2.16 | 1.37 | 1.000 | Cs 92% |
| 2 | 0.15 to 0.64 | 1.41 | 0.68 | 0.999 | Cs 93% |
| 3 | 0.23 to 0.74 | 2.10 | 0.79 | 0.999 | Cs 93% |
| 4 | 0.61 to 0.78 | 1.94 | 0.60 | 0.999 | Cs 94% |
| 5 | 0.70 to 0.83 | 1.77 | 0.51 | 0.999 | Cs 94% |
| 6 | 0.76 to 0.89 | 1.53 | 0.51 | 0.999 | Cs 93% |
| 7 | 0.82 to 0.93 | 1.77 | 0.51 | 0.998 | Cs 94% |
| 8 | 0.86 to 0.97 | 1.67 | 0.43 | 0.998 | Cs 94% |
| 9 | 0.93 to 1.01 | 1.51 | 0.44 | 0.998 | Cs 94% |
| 10 | 0.96 to 1.06 | 1.56 | 0.37 | 0.998 | Cs 95% |
| 11 | 1.01 to 1.08 | 1.48 | 0.34 | 0.998 | Cs 95% |
| 12 | 1.04 to 1.11 | 1.41 | 0.32 | 0.998 | Cs 95% |
| 13 | 1.09 to 1.16 | 1.44 | 0.25 | 0.997 | Cs 96% |
| 14 | 1.11 to 1.18 | 1.45 | 0.31 | 0.997 | Cs 96% |
| 15 | 1.16 to 1.21 | 1.40 | 0.27 | 0.997 | Cs 96% |
| 16 | 1.18 to 1.25 | 1.41 | 0.25 | 0.997 | Cs 96% |
| 17 | 1.21 to 1.30 | 1.44 | 0.25 | 0.997 | Cs 95% |
| 18 | 1.24 to 1.34 | 1.36 | 0.24 | 0.996 | Cs 94% |
| 19 | 1.29 to 1.37 | 1.31 | 0.21 | 0.996 | Cs 94% |
| 20 | 1.32 to 1.39 | 1.28 | 0.20 | 0.996 | Cs 93% |
| 21 | 1.35 to 1.42 | 1.33 | 0.23 | 0.996 | Cs 94% |
| 22 | 1.39 to 1.45 | 1.42 | 0.33 | 0.996 | Cs 93% |
| 23 | 1.43 to 1.50 | 1.55 | 0.37 | 0.995 | Cs 94% |
| 24 | 1.47 to 1.52 | 1.49 | 0.32 | 0.995 | Cs 94% |
| 25 | 1.50 to 1.55 | 1.53 | 0.32 | 0.995 | Cs 94% |
| 26 | 1.52 to 1.59 | 1.37 | 0.25 | 0.995 | Cs 94% |
| 27 | 1.55 to 1.62 | 1.35 | 0.23 | 0.995 | Cs 94% |
| 28 | 1.60 to 1.66 | 1.37 | 0.25 | 0.994 | Cs 95% |
| 29 | 1.62 to 1.69 | 1.27 | 0.20 | 0.994 | Cs 94% |
| 30 | 1.66 to 1.72 | 1.27 | 0.20 | 0.994 | Cs 93% |
| 31 | 1.69 to 1.76 | 1.31 | 0.18 | 0.994 | Cs 93% |
| 32 | 1.72 to 1.81 | 1.30 | 0.19 | 0.993 | Cs 92% |
| 33 | 1.76 to 1.84 | 1.33 | 0.19 | 0.993 | Cs 93% |
| 34 | 1.79 to 1.87 | 1.39 | 0.26 | 0.993 | Cs 92% |
| 35 | 1.82 to 1.89 | 1.40 | 0.25 | 0.993 | Cs 91% |
| 36 | 1.86 to 1.93 | 1.48 | 0.31 | 0.992 | Cs 91% |
| 37 | 1.88 to 1.97 | 1.34 | 0.21 | 0.992 | Cs 93% |
| 38 | 1.93 to 2.00 | 1.26 | 0.15 | 0.992 | Cs 93% |
| 39 | 1.96 to 2.03 | 1.30 | 0.20 | 0.992 | Cs 93% |
| 40 | 1.99 to 2.05 | 1.36 | 0.17 | 0.991 | Cs 93% |
| 41 | 2.02 to 2.09 | 1.42 | 0.20 | 0.991 | Cs 93% |
| 42 | 2.06 to 2.13 | 1.42 | 0.18 | 0.991 | Cs 91% |
| 43 | 2.08 to 2.16 | 1.37 | 0.15 | 0.990 | Cs 91% |
| 44 | 2.13 to 2.21 | 1.32 | 0.18 | 0.990 | Cs 91% |
| 45 | 2.17 to 2.25 | 1.34 | 0.22 | 0.990 | Cs 90% |
| 46 | 2.22 to 2.31 | 1.32 | 0.21 | 0.989 | Cs 91% |
| 47 | 2.26 to 2.32 | 1.43 | 0.24 | 0.989 | Cs 84% |
| 48 | 2.30 to 2.38 | 1.56 | 0.24 | 0.988 | Cs 79% |
| 49 | 2.36 to 2.43 | 1.48 | 0.20 | 0.988 | Cs 84% |
| 50 | 2.46 to 2.53 | 0.99 | 0.15 | 0.987 | Cs 89% |
| 51 | 2.55 to 2.67 | 1.76 | 0.07 | 0.986 | Ga 54% |
| 52 | 3.06 to 3.14 | 2.80 | 0.14 | 0.980 | Fe 61% |
| 53 | 3.50 to 3.64 | 1.59 | 0.23 | 0.973 | Co 64% |
| 54 | 3.63 to 3.75 | 1.72 | 0.16 | 0.972 | Co 62% |
| 55 | 3.72 to 3.98 | 1.32 | 0.22 | 0.969 | Fe 34% |
| 56 | 3.97 to 4.13 | 1.32 | 0.29 | 0.966 | Fe 56% |
| 57 | 4.27 to 4.41 | 1.12 | 0.08 | 0.961 | Co 74% |
| 58 | 4.96 to 5.06 | 2.16 | 0.15 | 0.948 | H 77% |
| 59 | 5.06 to 5.15 | 1.28 | 0.19 | 0.946 | Sc 63% |
| 60 | 5.15 to 5.26 | 0.46 | 0.09 | 0.944 | Sc 74% |
| 61 | 7.08 to 7.18 | 2.20 | 0.05 | 0.898 | H 99% |
| 62 | 7.26 to 7.33 | 2.09 | 0.04 | 0.894 | Sc 52% |
| 63 | 9.10 to 9.18 | 7.19 | 0.14 | 0.839 | H 86% |
| 64 | 9.95 to 10.03 | 1.78 | 0.03 | 0.812 | H 98% |
| 65 | 10.25 to 10.62 | 2.18 | 0.05 | 0.798 | H 99% |
| 66 | 11.01 to 11.06 | 1.23 | 0.06 | 0.776 | H 98% |
| 67 | 11.06 to 11.49 | 1.12 | 0.40 | 0.768 | H 99% |
| 68 | 11.46 to 12.17 | 1.18 | 0.34 | 0.749 | H 99% |
| 69 | 12.08 to 12.35 | 0.29 | 0.17 | 0.735 | H 98% |
| 70 | 12.46 to 12.48 | 1.05 | 0.03 | 0.725 | H 100% |
| 71 | 12.51 to 12.75 | 0.62 | 0.05 | 0.719 | H 99% |
| 72 | 12.99 to 13.18 | 0.73 | 0.17 | 0.703 | H 99% |
| 73 | 13.22 to 13.37 | 1.34 | 0.19 | 0.695 | H 99% |
| 74 | 13.68 to 13.86 | 0.32 | 0.12 | 0.677 | H 99% |
| 75 | 13.86 to 14.23 | 0.45 | 0.15 | 0.667 | H 99% |
| 76 | 14.21 to 14.35 | 0.39 | 0.24 | 0.659 | H 98% |
| 77 | 14.35 to 14.41 | 0.97 | 0.13 | 0.655 | H 99% |
| 78 | 14.47 to 14.83 | 0.08 | 0.17 | 0.644 | H 99% |
| 79 | 14.90 to 15.15 | 0.45 | 0.18 | 0.631 | H 99% |
| 80 | 15.47 to 15.58 | 1.58 | 0.05 | 0.613 | H 99% |
| 81 | 15.63 to 15.90 | 1.39 | 0.23 | 0.603 | H 100% |
| 82 | 15.90 to 16.38 | 1.06 | 0.17 | 0.589 | H 99% |
| 83 | 16.19 to 16.92 | 0.97 | 0.30 | 0.573 | H 99% |
| 84 | 16.88 to 17.13 | 2.13 | 0.32 | 0.559 | H 99% |
| 85 | 17.06 to 17.32 | 1.44 | 0.13 | 0.552 | H 99% |
| 86 | 17.45 to 17.87 | 1.20 | 0.30 | 0.534 | H 98% |
| 87 | 17.80 to 18.47 | 0.98 | 0.20 | 0.518 | H 98% |
| 88 | 18.38 to 18.84 | 1.22 | 0.10 | 0.501 | H 99% |
| 89 | 18.73 to 18.96 | 1.19 | 0.11 | 0.493 | H 99% |
| 90 | 18.98 to 19.15 | 1.34 | 0.10 | 0.486 | H 99% |
| 91 | 19.12 to 19.37 | 1.45 | 0.10 | 0.479 | H 100% |
| 92 | 19.54 to 19.80 | 1.23 | 0.05 | 0.466 | H 100% |
| 93 | 19.86 to 20.48 | 1.06 | 0.04 | 0.449 | H 99% |
| 94 | 20.53 to 20.79 | 0.99 | 0.03 | 0.431 | H 99% |
| 95 | 20.91 to 21.04 | 0.55 | 0.15 | 0.420 | H 99% |
| 96 | 21.03 to 21.22 | 0.79 | 0.15 | 0.417 | H 99% |
| 97 | 21.33 to 21.56 | 0.62 | 0.14 | 0.405 | H 99% |
| 98 | 21.56 to 21.76 | 0.66 | 0.15 | 0.401 | H 99% |
| 99 | 21.73 to 21.95 | 0.78 | 0.06 | 0.395 | H 99% |
| 100 | 22.15 to 22.42 | 0.44 | 0.10 | 0.381 | H 98% |
| 101 | 22.37 to 22.49 | 0.42 | 0.08 | 0.376 | H 98% |
| 102 | 22.48 to 22.53 | 0.53 | 0.02 | 0.374 | H 98% |
| 103 | 22.53 to 22.72 | 0.51 | 0.11 | 0.372 | H 98% |
| 104 | 22.77 to 22.85 | −0.25 | 0.03 | 0.365 | H 99% |
| 105 | 22.90 to 23.03 | 0.38 | 0.04 | 0.361 | H 98% |
| 106 | 23.01 to 23.10 | 0.42 | 0.03 | 0.358 | H 98% |
| 107 | 23.21 to 23.32 | 0.34 | 0.05 | 0.352 | H 98% |
| 108 | 23.33 to 23.41 | 0.39 | 0.05 | 0.349 | H 99% |
| 109 | 23.47 to 23.77 | 0.21 | 0.05 | 0.342 | H 99% |
| 110 | 23.76 to 23.85 | 0.30 | 0.06 | 0.337 | H 100% |
| 111 | 24.11 to 24.25 | 0.54 | 0.04 | 0.326 | H 99% |
| 112 | 24.25 to 24.31 | 0.51 | 0.02 | 0.324 | H 99% |
| 113 | 24.43 to 24.46 | 0.16 | 0.01 | 0.319 | H 100% |
| 114 | 24.80 to 24.88 | −0.27 | 0.04 | 0.309 | H 99% |
| 115 | 25.09 to 25.18 | 0.43 | 0.03 | 0.301 | H 99% |
| 116 | 25.21 to 25.36 | 0.52 | 0.08 | 0.297 | H 99% |
| 117 | 25.46 to 25.49 | 0.28 | 0.01 | 0.292 | H 100% |
| 118 | 25.99 to 26.07 | 1.71 | 0.04 | 0.278 | H 99% |
| 119 | 26.21 to 26.24 | 0.38 | 0.02 | 0.273 | H 100% |
| 120 | 26.57 to 26.74 | 0.29 | 0.02 | 0.263 | H 100% |
| 121 | 27.21 to 27.22 | 0.45 | 0.00 | 0.250 | H 100% |
| 122 | 27.36 to 27.48 | 0.92 | 0.08 | 0.246 | H 99% |
| 123 | 27.51 to 27.71 | 0.90 | 0.07 | 0.241 | H 100% |
| 124 | 28.77 to 29.05 | 0.80 | 0.02 | 0.214 | H 98% |
| 125 | 30.27 to 30.63 | −0.02 | 0.01 | 0.185 | H 97% |
| 126 | 31.26 to 31.31 | −0.56 | 0.01 | 0.170 | H 98% |
| 127 | 31.88 to 32.05 | 0.55 | 0.00 | 0.159 | H 99% |
| 128 | 35.64 to 35.76 | 0.35 | 0.00 | 0.109 | H 99% |
| 129 | 40.96 to 41.21 | 0.24 | 0.01 | 0.061 | H 96% |
| 130 | 41.65 to 41.88 | 0.02 | 0.01 | 0.056 | H 97% |
| 131 | 42.82 to 43.06 | 0.39 | 0.00 | 0.049 | H 97% |
| 132 | 44.74 to 44.98 | 0.50 | 0.00 | 0.039 | H 97% |
| 133 | 45.97 to 46.08 | 0.34 | 0.00 | 0.034 | H 97% |
| 134 | 47.67 to 47.77 | 0.29 | 0.01 | 0.028 | H 97% |
| 135 | 48.04 to 48.22 | 0.24 | 0.00 | 0.027 | H 100% |
| 136 | 50.16 to 50.27 | 0.20 | 0.05 | 0.021 | H 100% |
| 137 | 50.27 to 50.35 | 0.18 | 0.05 | 0.021 | H 100% |
| 138 | 51.80 to 51.88 | 0.34 | 0.04 | 0.017 | H 100% |
| 139 | 51.88 to 51.99 | 0.29 | 0.04 | 0.017 | H 100% |
| 140 | 52.31 to 52.36 | 0.11 | 0.01 | 0.016 | H 99% |
| 141 | 52.42 to 52.50 | 0.29 | 0.01 | 0.016 | H 100% |
| 142 | 53.03 to 53.07 | 0.11 | 0.00 | 0.015 | H 99% |
| 143 | 53.90 to 53.96 | 0.14 | 0.00 | 0.013 | H 99% |
| 144 | 55.41 to 55.44 | 0.12 | 0.00 | 0.011 | H 100% |

#### Expansion to first order

Warming at a fixed cell builds up a thermal pressure, positive in compression, whose slope with temperature is Σ c·γᵢ/V over the modes, where c is a mode's heat capacity. Letting the cell yield turns that into α = S·Σ c·γ/V. At 300 K, Cv = 1.9221 k per atom and V = 22.441 Å³ per atom, so Cv/V = 1.1825 MPa/K.

| Direction | γ, weighted by heat capacity | Thermal pressure's slope (MPa/K) | α (10⁻⁶/K) |
| --- | --- | --- | --- |
| xx | 1.629 | 1.926 | 80.97 |
| yy | 1.337 | 1.581 | 52.93 |
| zz | 1.019 | 1.205 | −8.81 |
| yz | 0.032 | 0.038 | −5.99 |
| xz | 0.312 | 0.369 | 46.01 |
| xy | 0.181 | 0.214 | 43.71 |

The first three add up to a volume coefficient of 125.1×10⁻⁶/K, and the shears are engineering strains. The tensor's principal values are −15.4, 44.1, 96.4×10⁻⁶/K. Zero-point motion alone swells the static cell by 3.30% in volume. The heat capacity at constant pressure adds T·V·α·C·α, which is 0.1244 k per atom at 300 K.

| T (K) | γ = αBV/Cv | α along a (10⁻⁶/K) | along b | along c | α volume | Volume over the static one (%) | Cp (J/(K mol of atoms)) |
| --- | --- | --- | --- | --- | --- | --- | --- |
| 30 | 1.472 | 26.60 | 26.69 | 5.95 | 50.77 | 3.364 | 5.563 |
| 40 | 1.452 | 34.29 | 30.67 | 7.77 | 62.20 | 3.421 | 6.920 |
| 50 | 1.443 | 39.96 | 33.16 | 8.76 | 69.89 | 3.487 | 7.837 |
| 75 | 1.438 | 49.71 | 36.54 | 9.50 | 81.62 | 3.678 | 9.231 |
| 100 | 1.436 | 56.51 | 38.44 | 9.52 | 89.25 | 3.892 | 10.167 |
| 125 | 1.426 | 61.83 | 39.90 | 9.55 | 95.49 | 4.123 | 11.020 |
| 150 | 1.407 | 66.18 | 41.20 | 9.77 | 101.07 | 4.369 | 11.890 |
| 200 | 1.356 | 72.88 | 43.61 | 10.68 | 110.80 | 4.899 | 13.684 |
| 250 | 1.304 | 77.67 | 45.73 | 11.88 | 118.76 | 5.474 | 15.428 |
| 300 | 1.259 | 81.11 | 47.52 | 13.08 | 125.09 | 6.084 | 17.015 |
| 350 | 1.222 | 83.61 | 48.99 | 14.16 | 130.07 | 6.722 | 18.422 |

Under 30 K the mesh is too coarse for the few modes that count. By 400 K the strain from warming has passed 1.7% in the mean or 3% in one direction, and a theory of first order gives no value.

#### The quasi-harmonic approximation over volume

At each of these volumes the cell's shape and the atoms were relaxed in the static potential, and the phonons were calculated again. Energies are in meV per atom, the static one being measured from the static minimum.

| Change (%) | Volume (Å³/atom) | Static energy | Static pressure (GPa) | Lowest mode (THz) | Mean (THz) | Phonons' free energy at 0 K | 300 K | 600 K | 900 K | In the fit |
| --- | --- | --- | --- | --- | --- | --- | --- | --- | --- | --- |
| −3.5 | 21.656 | 1.10 | 0.466 | 0.13 | 15.960 | 99.00 | 50.59 | −52.36 | −188.02 | no |
| −2.0 | 21.993 | 0.35 | 0.254 | 0.13 | 15.813 | 98.10 | 48.88 | −55.21 | −192.11 | no |
| −1.0 | 22.217 | 0.09 | 0.124 | 0.13 | 15.726 | 97.56 | 47.94 | −56.76 | −194.32 | no |
| 0.0 | 22.441 | 0.00 | 0.000 | 0.13 | 15.639 | 97.02 | 47.03 | −58.24 | −196.43 | no |
| 1.0 | 22.666 | 0.08 | −0.114 | 0.11 | 15.539 | 96.39 | 45.56 | −60.85 | −200.23 | no |
| 2.0 | 22.890 | 0.32 | −0.223 | 0.12 | 15.466 | 95.94 | 44.91 | −61.86 | −201.64 | no |
| 3.5 | 23.227 | 0.95 | −0.374 | 0.12 | 15.360 | 95.29 | 43.81 | −63.62 | −204.14 | no |
| 5.0 | 23.564 | 1.88 | −0.512 | 0.11 | 15.258 | 94.65 | 42.64 | −65.56 | −206.91 | no |
| 7.0 | 24.012 | 3.55 | −0.675 | 0.11 | 15.124 | 93.82 | 41.16 | −68.01 | −210.41 | no |
| 9.5 | 24.573 | 6.23 | −0.852 | 0.11 | 14.971 | 92.87 | 39.53 | −70.69 | −214.22 | no |

Modes that are imaginary or under 0.1 THz are left out of the sums, and take their entropy with them. So the fit uses the longest run of volumes round the static one in which a real lowest mode keeps a third of its frequency, the share that is left out changes by under 0.05%, the cell relaxed, and the results lie on smooth curves.

Fewer than five volumes remain, or the least free energy lies outside them even at 0 K, so this route gives no value.

#### Error bars

The first-order calculation was repeated with a supercell of 192 atoms, a mesh of 6×4×6 and strains of ±1.0%. Its lowest mode is 0.16 THz. At 300 K the two runs give the following.

| Run | α along a (10⁻⁶/K) | along b | along c | α volume | γ = αBV/Cv | Static B (GPa) | Cp (J/(K mol of atoms)) | Entropy (J/(K mol of atoms)) |
| --- | --- | --- | --- | --- | --- | --- | --- | --- |
| Main | 81.11 | 47.52 | 13.08 | 125.09 | 1.26 | 11.90 | 17.02 | 27.01 |
| Repeated | 42.33 | 17.52 | 20.78 | 87.95 | 0.88 | 11.87 | 16.61 | 27.02 |

The potential was tested against r²SCAN+rVV10 (with parallel spins, and U = 1.50 eV on Fe, from the calculation of U) in a cell of 48 atoms of ordering F1-2, at rest and with every atom moved at random by about 0.06 Å along each axis, one way and then the opposite way. The part of the forces that changes sign is harmonic, and the part that keeps its sign is anharmonic.

| Part | DFT's rms force (eV/Å) | The potential's over DFT's, by least squares | Rms miss |
| --- | --- | --- | --- |
| Harmonic | 0.4128 | 1.03 | 5% |
| Anharmonic | 0.0890 | 0.99 | 8% |

Scaling each set of constants to match DFT gives a further row. The expansion goes as the cubic constants over the square of the harmonic ones, γ as their plain ratio, B as the harmonic ones, and the entropy as −1.5R times their logarithm.

| Value | Source | Arithmetic | Change |
| --- | --- | --- | --- |
| Volume expansion, first order (10⁻⁶/K) | supercell, mesh and strain | 87.95 − 125.09 | −37.14 |
| Volume expansion, first order (10⁻⁶/K) | the overall force ratio to DFT | 125.09 × (1.03²/0.99 − 1) | 8.96 |
| Grüneisen parameter, αBV/Cv | supercell, mesh and strain | 0.88 − 1.26 | −0.38 |
| Grüneisen parameter, αBV/Cv | the overall force ratio to DFT | 1.26 × (1.03/0.99 − 1) | 0.05 |
| Cp (J/(K mol of atoms)) | supercell, mesh and strain | 16.61 − 17.02 | −0.41 |
| Cp (J/(K mol of atoms)) | the expansion's bar | 2 × 38.21/155.82 × 1.03, which is Cp − Cv; 155.82 is the sum of the principal expansions without their signs | 0.51 |
| Vibrational entropy (J/(K mol of atoms)) | supercell, mesh and strain | 27.02 − 27.01 | 0.01 |
| Vibrational entropy (J/(K mol of atoms)) | the overall force ratio to DFT | 1.5R × ln 1.03 | 0.37 |
| Static bulk modulus (GPa) | supercell, mesh and strain | 11.87 − 11.90 | −0.03 |
| Static bulk modulus (GPa) | the overall force ratio to DFT | 11.90 × (1/1.03 − 1) | −0.35 |

A value's bar is the root of the sum of the squares of its changes, and at least one in the last place that is printed.

### The polymorph's values

| At 300 K | Value | Error bar | The bar covers | Spread among orderings |
| --- | --- | --- | --- | --- |
| Volume expansion, first order (10⁻⁶/K) | 94.8 | ±53.2 | supercell, mesh and strain; the two theories (for some orderings); the overall force ratio to DFT | 7.9 |
| Grüneisen parameter, αBV/Cv | 0.96 | ±0.54 | supercell, mesh and strain; the two theories (for some orderings); the overall force ratio to DFT | 0.08 |
| Cp (J/(K mol of atoms)) | 16.48 | ±0.58 | supercell, mesh and strain; the expansion's bar | 0.14 |
| Vibrational entropy (J/(K mol of atoms)) | 26.97 | ±0.37 | supercell, mesh and strain; the overall force ratio to DFT | 0.01 |
| Static bulk modulus (GPa) | 12.0 | ±0.4 | supercell, mesh and strain; the overall force ratio to DFT | 0.0 |
| Cp (J/(g K)) | 0.332 | ±0.012 | supercell, mesh and strain; the expansion's bar | 0.003 |
| Debye temperature of the hot limit, from the mean square frequency (K) | 1359 | not calculated | nothing | 2 |

The linear expansion of ordering F1-1 at 300 K, to first order and in 10⁻⁶/K, is:

| Run | Along a | Along b | Along c | Least principal value | Middle | Greatest |
| --- | --- | --- | --- | --- | --- | --- |
| Main | 19.8 | 30.3 | 8.8 | −1.8 | 27.4 | 67.2 |
| Repeated with other settings | 52.3 | 10.4 | 28.4 | 1.7 | 34.7 | 61.6 |

As a test, six supercells were drawn from the harmonic phonons' own distribution of displacements, with zero-point motion. This is the rms force that the harmonic constants miss in them, as a share of the whole, at the first of 100, 300 and 600 K where it passes 40%. A large share need not shift an element's mean frequency much.

| T (K) | All atoms of ordering F1-1 | H | Sc | Fe | Co | Ga | Cs |
| --- | --- | --- | --- | --- | --- | --- | --- |
| 100 | 42% | 43% | 42% | 32% | 40% | 45% | 45% |

| T (K) | All atoms of ordering F1-2 | H | Sc | Fe | Co | Ga | Cs |
| --- | --- | --- | --- | --- | --- | --- | --- |
| 100 | 40% | 39% | 50% | 43% | 39% | 34% | 41% |
| 300 | 48% | 50% | 47% | 46% | 43% | 47% | 49% |

Each error bar is the weighted mean of the orderings' own. No bar covers anharmonicity beyond the quasi-harmonic level or the functional's error. The test against DFT enters only as overall ratios of the forces in a fixed cell, and strains nothing, so the potential's error can be far over these bars, most of all in the bulk modulus. Over all directions, the two runs' linear expansions of ordering F1-1 differ by up to 49.6 × 10⁻⁶/K, or 72% of the range of the main run's principal values, so the anisotropy isn't resolved. For ordering F1-2 the route over volume gave too little to compare with, so the expansion's bar lacks the two theories' difference, which may be its largest part. The potential has no spins, so magnetic order, its heat capacity and its coupling to the lattice are left out. In ordering F1-1 42% of the rms force at 100 K isn't harmonic, so its values at that temperature and above are rough. In ordering F1-2 48% of the rms force at 300 K isn't harmonic, so its values at that temperature and above are rough. For Sc in ordering F1-2 50% of the rms force isn't harmonic at 100 K, so that element's motion is rough from there. No separate long-range electric term is added to the phonons, so the splitting of longitudinal from transverse optical modes is missing at Γ and rough near it. Values above room temperature assume that the phase survives.



## Inelastic neutron scattering of polymorph F1

The phonons here are calculated in the learned interatomic potential that was used for the structure search.

A neutron that creates a phonon loses that phonon's energy, so the scattering at each momentum transfer Q maps the spectrum. For one mode of angular frequency ω and eigenvector e, the strength is |Σ b·exp(−Q·U·Q/2)·(Q·e)/√m|²·(n + 1)·ħ/(2ω). Σ runs over the primitive cell's N atoms, b is the natural element's coherent scattering length in pymatgen's table, U the atom's mean square displacement, m its mass and n the mode's occupation. The dynamical matrix is taken at Q with the atoms' positions in its phases, so e already holds the phase factor through which the atoms interfere. S(Q, E) is the sum of the strengths in an energy bin, averaged over the directions of Q, and divided by N and by the bin's width. Modes under 0.1 THz are left out.

Polymorph F1 is an ensemble of orderings. This covers ordering F1-1 (P1, 48 atoms) and ordering F1-2 (P1, 48 atoms), which stand for 94% and 6% of its weight at 300 K, each for itself and for any uncalculated orderings that are assigned to it.

### Ordering F1-1

The phonons are the learned potential's, from a supercell of 240 atoms. In each of 40 shells of Q, 0.25 1/Å thick, 100 vectors were drawn at random. The table gives S(Q, E) in thousandths of fm² per meV and atom, averaged over ranges of Q in 1/Å. Empty rows are skipped. Below the optical modes the scattering comes from few of the vectors, and is the least sure. Warming fills the low modes, but its thermal factor also weakens every one-phonon line, so the warm spectrum can lie under the cold one at high energies.

| Energy (meV) | 20 K, Q 0 to 2 | 20 K, Q 2 to 4 | 20 K, Q 4 to 6 | 20 K, Q 6 to 8 | 20 K, Q 8 to 10 | 300 K, Q 2 to 10 |
| --- | --- | --- | --- | --- | --- | --- |
| 0.0 to 2.6 | 7.5 | 57.1 | 104.9 | 170.6 | 217.0 | 381.5 |
| 2.6 to 5.2 | 11.8 | 77.5 | 154.3 | 271.0 | 366.3 | 314.9 |
| 5.2 to 7.8 | 7.3 | 54.1 | 111.3 | 194.2 | 261.7 | 159.5 |
| 7.8 to 10.4 | 4.0 | 35.1 | 71.1 | 124.2 | 159.4 | 79.3 |
| 10.4 to 13.0 | 0.2 | 3.4 | 5.4 | 10.8 | 12.3 | 5.6 |
| 13.0 to 15.5 | 0.7 | 16.0 | 22.6 | 43.6 | 48.8 | 28.5 |
| 15.5 to 18.1 | 1.6 | 25.7 | 41.8 | 79.5 | 90.6 | 49.1 |
| 18.1 to 20.7 | 2.0 | 23.4 | 28.3 | 20.0 | 9.3 | 5.8 |
| 20.7 to 23.3 | 2.3 | 15.7 | 41.2 | 58.0 | 87.7 | 35.8 |
| 25.9 to 28.5 | 1.7 | 17.9 | 26.0 | 18.9 | 10.1 | 5.5 |
| 28.5 to 31.1 | 0.0 | 0.0 | 0.1 | 0.0 | 0.1 | 0.0 |
| 31.1 to 33.7 | 0.5 | 4.7 | 10.3 | 18.4 | 26.1 | 8.5 |
| 38.9 to 41.5 | 1.3 | 12.5 | 18.0 | 15.8 | 8.6 | 4.3 |
| 41.5 to 44.0 | 2.6 | 23.9 | 34.7 | 32.3 | 21.9 | 12.9 |
| 44.0 to 46.6 | 1.7 | 18.7 | 29.0 | 27.2 | 20.6 | 11.3 |
| 46.6 to 49.2 | 2.2 | 12.3 | 17.2 | 15.6 | 7.9 | 5.5 |
| 49.2 to 51.8 | 2.8 | 23.3 | 35.0 | 32.7 | 20.8 | 13.1 |
| 51.8 to 54.4 | 3.0 | 22.6 | 34.7 | 29.7 | 19.4 | 12.3 |
| 54.4 to 57.0 | 0.1 | 0.5 | 1.1 | 0.7 | 0.5 | 0.3 |
| 57.0 to 59.6 | 3.7 | 36.0 | 51.6 | 54.1 | 34.9 | 19.4 |
| 59.6 to 62.2 | 1.5 | 10.8 | 15.3 | 16.7 | 11.2 | 6.1 |
| 62.2 to 64.8 | 1.6 | 17.6 | 28.7 | 30.9 | 22.1 | 11.3 |
| 64.8 to 67.4 | 2.0 | 11.3 | 19.1 | 17.0 | 10.8 | 6.5 |
| 67.4 to 70.0 | 1.9 | 10.2 | 17.4 | 15.5 | 9.4 | 6.0 |
| 70.0 to 72.5 | 2.4 | 15.0 | 26.1 | 25.7 | 16.9 | 9.5 |
| 72.5 to 75.1 | 2.1 | 11.5 | 20.0 | 19.9 | 13.9 | 7.5 |
| 75.1 to 77.7 | 2.5 | 15.4 | 25.6 | 25.8 | 16.6 | 9.7 |
| 77.7 to 80.3 | 4.1 | 22.9 | 40.3 | 38.4 | 27.0 | 14.7 |
| 80.3 to 82.9 | 1.3 | 9.6 | 16.7 | 15.9 | 10.8 | 6.0 |
| 82.9 to 85.5 | 2.5 | 14.1 | 24.3 | 25.0 | 17.9 | 9.2 |
| 85.5 to 88.1 | 1.4 | 7.1 | 11.8 | 11.8 | 7.4 | 4.0 |
| 88.1 to 90.7 | 5.2 | 24.4 | 44.0 | 43.9 | 30.8 | 15.0 |
| 90.7 to 93.3 | 3.9 | 16.8 | 27.9 | 27.1 | 17.7 | 8.3 |
| 93.3 to 95.9 | 2.6 | 9.7 | 18.3 | 17.5 | 12.1 | 5.9 |
| 95.9 to 98.5 | 6.3 | 23.5 | 44.9 | 47.0 | 33.0 | 15.0 |
| 98.5 to 101.1 | 2.3 | 9.7 | 16.3 | 16.5 | 11.9 | 4.7 |
| 101.1 to 103.6 | 1.9 | 10.2 | 20.0 | 19.8 | 15.3 | 6.7 |
| 103.6 to 106.2 | 3.4 | 13.0 | 24.8 | 25.5 | 19.4 | 8.2 |
| 106.2 to 108.8 | 0.3 | 1.2 | 2.5 | 2.7 | 2.3 | 1.0 |
| 108.8 to 111.4 | 1.2 | 4.9 | 9.3 | 10.9 | 8.2 | 4.0 |
| 111.4 to 114.0 | 3.3 | 14.2 | 29.3 | 32.1 | 26.9 | 11.7 |
| 114.0 to 116.6 | 2.0 | 6.6 | 15.4 | 15.0 | 12.1 | 5.4 |
| 116.6 to 119.2 | 1.5 | 6.7 | 12.5 | 15.1 | 10.8 | 5.2 |
| 124.4 to 127.0 | 0.7 | 5.2 | 8.5 | 9.6 | 7.9 | 3.5 |
| 129.6 to 132.1 | 0.3 | 3.0 | 5.8 | 6.8 | 5.9 | 2.6 |
| 132.1 to 134.7 | 0.1 | 1.4 | 2.7 | 3.1 | 2.5 | 1.2 |
| 134.7 to 137.3 | 0.7 | 4.2 | 8.2 | 10.2 | 9.1 | 3.5 |
| 147.7 to 150.3 | 1.3 | 3.2 | 7.1 | 9.2 | 7.1 | 3.1 |
| 165.8 to 168.4 | 0.3 | 2.9 | 6.0 | 7.5 | 6.6 | 2.3 |
| 168.4 to 171.0 | 0.0 | 0.1 | 0.5 | 0.2 | 0.3 | 0.1 |
| 173.6 to 176.2 | 0.3 | 3.0 | 6.8 | 7.6 | 7.4 | 2.6 |
| 178.8 to 181.4 | 0.4 | 3.0 | 5.7 | 6.8 | 7.9 | 2.4 |
| 181.4 to 184.0 | 0.4 | 3.4 | 7.1 | 7.4 | 8.5 | 2.9 |
| 189.1 to 191.7 | 0.5 | 2.3 | 4.5 | 5.5 | 4.9 | 1.7 |
| 191.7 to 194.3 | 0.1 | 0.7 | 1.0 | 1.4 | 0.9 | 0.4 |
| 194.3 to 196.9 | 0.3 | 3.2 | 6.0 | 7.9 | 6.7 | 2.4 |
| 196.9 to 199.5 | 0.6 | 2.7 | 5.2 | 6.7 | 6.2 | 2.2 |
| 199.5 to 202.1 | 0.0 | 0.1 | 0.2 | 0.2 | 0.2 | 0.1 |
| 202.1 to 204.7 | 0.3 | 2.7 | 5.8 | 7.1 | 7.4 | 2.4 |
| 204.7 to 207.3 | 0.6 | 3.2 | 6.0 | 6.9 | 6.3 | 2.5 |
| 212.5 to 215.1 | 0.6 | 2.8 | 5.4 | 6.5 | 6.6 | 2.3 |
| 215.1 to 217.6 | 0.3 | 2.7 | 4.9 | 4.8 | 3.9 | 0.9 |
| 217.6 to 220.2 | 0.3 | 2.4 | 4.3 | 4.5 | 3.6 | 0.7 |
| 220.2 to 222.8 | 0.4 | 2.0 | 3.8 | 3.8 | 3.6 | 0.8 |
| 222.8 to 225.4 | 0.7 | 3.0 | 6.2 | 7.8 | 6.9 | 2.3 |
| 228.0 to 230.6 | 1.3 | 4.4 | 9.1 | 11.5 | 9.9 | 2.9 |

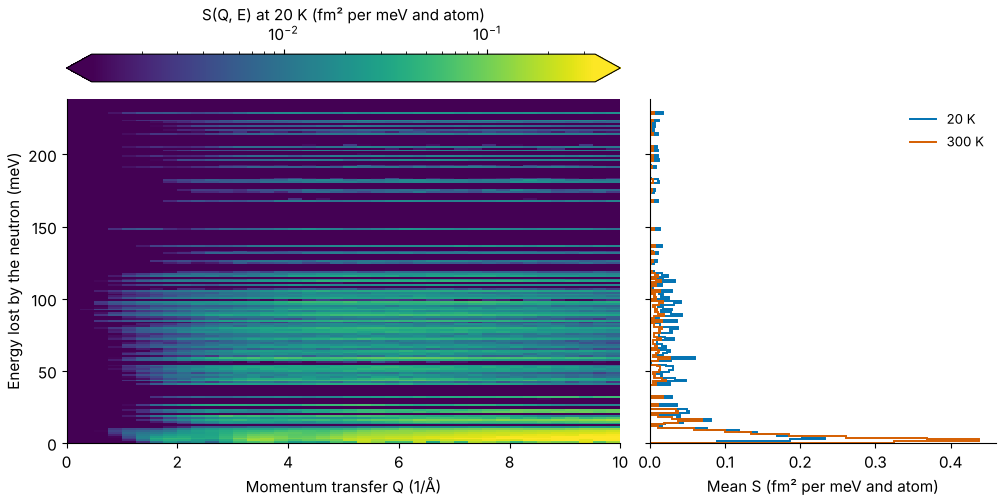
The coherent one-phonon scattering by a powder of ordering F1-1 at 20 K (left, on a logarithmic scale), and its mean over Q from 2 to 10 1/Å at two temperatures (right). The speckle comes from sampling 100 vectors in each shell of Q.

These are the peaks of the mean spectrum at 20 K. A peak is a bin, 1.30 meV wide, that stands over three combined standard errors above the dip between it and any higher one. The search starts after the first bin that lies wholly above 0.1 THz, and at most the ten highest are listed.

| Energy (meV) | THz | S (fm² per meV and atom) | Standard error of S over ten batches of directions |
| --- | --- | --- | --- |
| 3.2 | 0.78 | 0.2327 | ±0.0019 |
| 16.2 | 3.92 | 0.0818 | ±0.0011 |
| 18.8 | 4.54 | 0.0405 | ±0.0005 |
| 21.4 | 5.17 | 0.0520 | ±0.0011 |
| 26.6 | 6.42 | 0.0365 | ±0.0003 |
| 43.4 | 10.49 | 0.0483 | ±0.0008 |
| 58.9 | 14.25 | 0.0602 | ±0.0012 |
| 79.7 | 19.27 | 0.0374 | ±0.0004 |
| 88.7 | 21.46 | 0.0433 | ±0.0006 |
| 97.8 | 23.65 | 0.0422 | ±0.0004 |

### Ordering F1-2

The phonons are the learned potential's, from a supercell of 240 atoms. In each of 40 shells of Q, 0.25 1/Å thick, 100 vectors were drawn at random. The table gives S(Q, E) in thousandths of fm² per meV and atom, averaged over ranges of Q in 1/Å. Empty rows are skipped. Below the optical modes the scattering comes from few of the vectors, and is the least sure. Warming fills the low modes, but its thermal factor also weakens every one-phonon line, so the warm spectrum can lie under the cold one at high energies.

| Energy (meV) | 20 K, Q 0 to 2 | 20 K, Q 2 to 4 | 20 K, Q 4 to 6 | 20 K, Q 6 to 8 | 20 K, Q 8 to 10 | 300 K, Q 2 to 10 |
| --- | --- | --- | --- | --- | --- | --- |
| 0.0 to 2.6 | 7.2 | 51.0 | 91.5 | 158.2 | 205.2 | 340.5 |
| 2.6 to 5.2 | 11.8 | 75.9 | 154.1 | 270.4 | 368.7 | 327.8 |
| 5.2 to 7.8 | 7.3 | 55.1 | 112.5 | 199.8 | 266.1 | 168.7 |
| 7.8 to 10.4 | 3.9 | 33.8 | 69.6 | 122.1 | 156.4 | 81.3 |
| 10.4 to 13.0 | 0.9 | 14.2 | 21.8 | 46.5 | 47.8 | 26.5 |
| 13.0 to 15.6 | 0.6 | 10.8 | 16.2 | 29.2 | 30.2 | 19.4 |
| 15.6 to 18.1 | 1.0 | 16.7 | 27.6 | 51.0 | 58.8 | 31.8 |
| 18.1 to 20.7 | 0.8 | 7.8 | 11.9 | 10.5 | 10.5 | 4.9 |
| 20.7 to 23.3 | 3.4 | 32.9 | 61.9 | 76.0 | 97.0 | 42.2 |
| 28.5 to 31.1 | 2.5 | 23.9 | 39.3 | 42.9 | 41.2 | 16.7 |
| 36.3 to 38.9 | 1.1 | 13.2 | 20.7 | 21.4 | 17.1 | 8.7 |
| 38.9 to 41.5 | 1.2 | 12.7 | 18.5 | 17.3 | 9.6 | 5.0 |
| 41.5 to 44.1 | 2.3 | 11.1 | 16.9 | 11.8 | 6.6 | 4.7 |
| 44.1 to 46.7 | 1.4 | 18.0 | 27.1 | 27.6 | 20.5 | 11.2 |
| 46.7 to 49.2 | 2.3 | 12.4 | 16.5 | 15.5 | 8.1 | 5.3 |
| 49.2 to 51.8 | 2.2 | 27.6 | 40.1 | 39.7 | 28.9 | 16.4 |
| 51.8 to 54.4 | 3.0 | 18.6 | 29.6 | 25.5 | 15.1 | 9.5 |
| 54.4 to 57.0 | 1.9 | 15.1 | 23.8 | 22.3 | 14.9 | 8.4 |
| 57.0 to 59.6 | 3.6 | 32.3 | 48.5 | 49.4 | 32.4 | 18.2 |
| 59.6 to 62.2 | 2.3 | 14.2 | 21.8 | 20.7 | 13.6 | 7.9 |
| 62.2 to 64.8 | 1.5 | 12.4 | 19.8 | 19.9 | 13.3 | 7.3 |
| 64.8 to 67.4 | 2.5 | 14.9 | 24.3 | 22.3 | 13.5 | 8.7 |
| 67.4 to 70.0 | 1.4 | 7.4 | 13.5 | 11.9 | 7.5 | 4.5 |
| 70.0 to 72.6 | 2.3 | 14.9 | 24.7 | 23.6 | 15.7 | 9.1 |
| 72.6 to 75.2 | 2.1 | 10.6 | 18.1 | 18.9 | 12.6 | 7.0 |
| 75.2 to 77.8 | 1.8 | 11.1 | 18.8 | 18.0 | 11.5 | 7.1 |
| 77.8 to 80.4 | 3.2 | 18.7 | 31.7 | 31.1 | 20.9 | 12.1 |
| 80.4 to 82.9 | 1.4 | 8.7 | 15.0 | 13.0 | 9.2 | 5.3 |
| 82.9 to 85.5 | 1.1 | 7.9 | 12.7 | 13.2 | 9.3 | 4.9 |
| 85.5 to 88.1 | 2.4 | 15.6 | 27.0 | 26.8 | 18.9 | 9.5 |
| 88.1 to 90.7 | 3.0 | 18.1 | 31.5 | 31.6 | 22.6 | 11.3 |
| 90.7 to 93.3 | 4.6 | 18.0 | 31.3 | 31.4 | 20.6 | 9.7 |
| 93.3 to 95.9 | 5.0 | 19.3 | 35.9 | 38.7 | 26.9 | 12.7 |
| 95.9 to 98.5 | 4.9 | 20.0 | 36.0 | 36.9 | 26.1 | 11.8 |
| 98.5 to 101.1 | 3.0 | 12.4 | 24.7 | 23.4 | 16.3 | 7.4 |
| 101.1 to 103.7 | 1.7 | 7.6 | 13.9 | 13.4 | 9.3 | 3.9 |
| 103.7 to 106.3 | 4.0 | 14.3 | 27.7 | 29.2 | 21.5 | 9.6 |
| 106.3 to 108.9 | 2.9 | 9.2 | 20.5 | 20.8 | 16.1 | 7.2 |
| 108.9 to 111.5 | 1.3 | 5.0 | 9.3 | 10.4 | 8.2 | 4.0 |
| 111.5 to 114.0 | 2.5 | 11.1 | 23.0 | 25.5 | 21.1 | 9.2 |
| 114.0 to 116.6 | 0.5 | 3.0 | 6.4 | 6.7 | 5.7 | 2.5 |
| 116.6 to 119.2 | 0.2 | 1.1 | 2.1 | 2.4 | 1.9 | 0.9 |
| 119.2 to 121.8 | 0.5 | 3.5 | 6.2 | 7.2 | 5.7 | 2.6 |
| 124.4 to 127.0 | 0.7 | 5.1 | 8.5 | 9.8 | 7.8 | 3.5 |
| 127.0 to 129.6 | 0.9 | 4.3 | 8.2 | 9.3 | 7.8 | 3.1 |
| 129.6 to 132.2 | 0.3 | 2.2 | 4.1 | 4.6 | 4.1 | 1.8 |
| 132.2 to 134.8 | 0.2 | 2.2 | 4.4 | 4.9 | 4.2 | 1.9 |
| 145.2 to 147.7 | 1.0 | 2.6 | 5.8 | 7.3 | 5.8 | 2.5 |
| 147.7 to 150.3 | 0.2 | 0.6 | 1.1 | 1.7 | 1.1 | 0.5 |
| 168.5 to 171.1 | 0.3 | 3.2 | 6.1 | 7.8 | 7.1 | 2.5 |
| 171.1 to 173.7 | 0.4 | 3.2 | 6.5 | 6.9 | 7.4 | 2.5 |
| 176.3 to 178.9 | 0.3 | 3.1 | 6.5 | 8.3 | 7.4 | 2.8 |
| 184.0 to 186.6 | 0.4 | 3.2 | 6.5 | 7.5 | 7.7 | 2.8 |
| 189.2 to 191.8 | 0.4 | 3.1 | 6.1 | 7.9 | 6.8 | 2.3 |
| 197.0 to 199.6 | 0.9 | 5.6 | 11.6 | 13.7 | 13.2 | 4.3 |
| 207.4 to 210.0 | 1.2 | 5.7 | 10.6 | 13.1 | 12.9 | 4.3 |
| 212.5 to 215.1 | 1.4 | 5.7 | 11.6 | 13.9 | 12.7 | 4.6 |
| 215.1 to 217.7 | 0.7 | 5.2 | 10.1 | 11.8 | 9.4 | 3.0 |
| 217.7 to 220.3 | 0.3 | 2.4 | 4.5 | 4.8 | 4.0 | 0.9 |
| 220.3 to 222.9 | 0.0 | 0.0 | 0.0 | 0.0 | 0.0 | 0.0 |
| 222.9 to 225.5 | 0.4 | 2.3 | 4.4 | 4.5 | 4.2 | 0.9 |
| 228.1 to 230.7 | 0.8 | 2.2 | 4.2 | 4.6 | 4.3 | 0.8 |

These are the peaks of the mean spectrum at 20 K. A peak is a bin, 1.30 meV wide, that stands over three combined standard errors above the dip between it and any higher one. The search starts after the first bin that lies wholly above 0.1 THz, and at most the ten highest are listed.

| Energy (meV) | THz | S (fm² per meV and atom) | Standard error of S over ten batches of directions |
| --- | --- | --- | --- |
| 3.2 | 0.78 | 0.2212 | ±0.0020 |
| 12.3 | 2.98 | 0.0389 | ±0.0008 |
| 16.2 | 3.92 | 0.0581 | ±0.0008 |
| 21.4 | 5.17 | 0.1339 | ±0.0013 |
| 30.5 | 7.36 | 0.0370 | ±0.0007 |
| 38.2 | 9.24 | 0.0362 | ±0.0007 |
| 46.0 | 11.12 | 0.0466 | ±0.0010 |
| 51.2 | 12.38 | 0.0430 | ±0.0009 |
| 59.0 | 14.26 | 0.0596 | ±0.0010 |
| 92.7 | 22.41 | 0.0456 | ±0.0007 |

### Limits

As a test, six supercells were drawn from the harmonic phonons' own distribution of displacements, with zero-point motion. This is the rms force that the harmonic constants miss in them, as a share of the whole, at the first of 100, 300 and 600 K where it passes 40%. A large share need not shift an element's mean frequency much.

| T (K) | All atoms of ordering F1-1 | H | Sc | Fe | Co | Ga | Cs |
| --- | --- | --- | --- | --- | --- | --- | --- |
| 100 | 42% | 43% | 42% | 32% | 40% | 45% | 45% |

| T (K) | All atoms of ordering F1-2 | H | Sc | Fe | Co | Ga | Cs |
| --- | --- | --- | --- | --- | --- | --- | --- |
| 100 | 40% | 39% | 50% | 43% | 39% | 34% | 41% |
| 300 | 48% | 50% | 47% | 46% | 43% | 47% | 49% |

The bars cover the sampling alone. Incoherent scattering, absorption, scattering by several phonons and the modes' widths are left out, as is which Q and E an instrument can reach. In ordering F1-1 42% of the rms force at 100 K isn't harmonic, so its values at that temperature and above are rough. In ordering F1-2 48% of the rms force at 300 K isn't harmonic, so its values at that temperature and above are rough. For Sc in ordering F1-2 50% of the rms force isn't harmonic at 100 K, so that element's motion is rough from there. No separate long-range electric term is added to the phonons, so the splitting of longitudinal from transverse optical modes is missing at Γ and rough near it. The potential has no spins, and magnetic scattering is left out. Ordinary hydrogen scatters mostly incoherently, so a measured spectrum would follow its own motion instead.

## Powder patterns and thermal motion of polymorph F1

DFT here is VASP in r²SCAN+rVV10.

The phonons here are calculated in the learned interatomic potential that was used for the structure search.

A powder pattern is how a laboratory would recognise the phase. The lines' places follow from the cell by Bragg's law, λ = 2d sin θ, and their strengths from the structure factor F = Σ f·exp(−2π² g·U·g)·exp(2πi g·r), summed over the atoms. Here g is the reciprocal vector of length 1/d, r an atom's place, U its tensor of mean square displacements, and f its scattering strength. For X-rays f starts at the atomic number and falls with sin θ/λ, and for neutrons it's a fixed length, which doesn't grow with the atomic number. Both come from standard tables for neutral, natural atoms. The wavelength is set to λ = 1.5406 Å (copper Kα₁) throughout.

Polymorph F1 is an ensemble of orderings. Patterns were simulated for ordering F1-1 (P1, 48 atoms) and ordering F1-2 (P1, 48 atoms), which stand for 94% and 6% of its weight at 300 K, each for itself and for any uncalculated orderings that are assigned to it. The drawn pattern is their sum with those weights. Each is a periodic ordering, so disorder within a crystal isn't included.

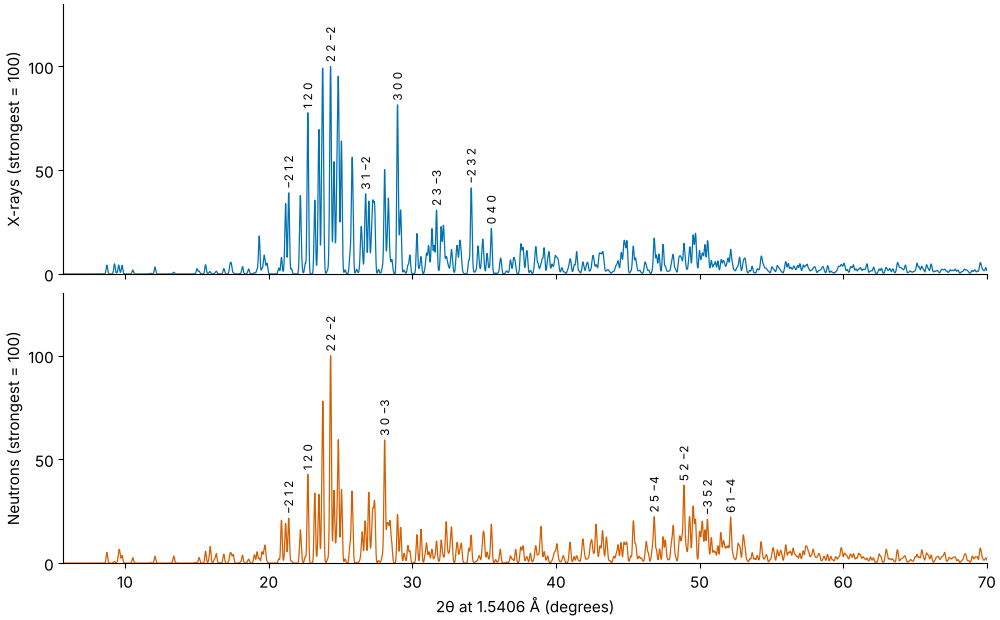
The calculated powder pattern of ordering F1-1 and ordering F1-2, added by their weights as separate crystallites, for X-rays (top) and neutrons (bottom). Lines are given a full width of 0.12°, and some strong peaks are labelled, in the conventional cell of ordering F1-1, by the reflection that adds the most at their top.

### Ordering F1-1

DFT's static cell, in P1, has a = 10.902, b = 11.145 and c = 11.328 Å, with α = 109.5°, β = 117.5° and γ = 97.7°. The thermal strain comes from the learned potential's phonons in twelve strained cells. To first order it is the elastic compliance times Σ E·γ/V, where E is a mode's energy with its zero-point part, γ its Grüneisen tensor and V the volume. At 300 K that gives 1.19%, 1.71% and 0.96% along a, b and c. The cell then has a = 11.032, b = 11.335 and c = 11.438 Å, with α = 108.6°, β = 117.1° and γ = 98.1°, which is 5.0% larger in volume. The fractional coordinates are left as DFT's.

#### Thermal motion

An atom of mass m has U = Σ E·e·e*/(m·ω²), averaged over the mesh's wave vectors and summed over the branches, where E is a mode's energy with its zero-point part and e the atom's part of its eigenvector. These come from the learned potential's harmonic phonons, on a mesh of 8×6×8. A finite mesh misses a little of the longest waves' motion. At 300 K the distinct sites have the following, in Å², with B = 8π²U for the mean.

| Element and Wyckoff letter | x | y | z | Least U | Middle | Greatest | Mean U | B |
| --- | --- | --- | --- | --- | --- | --- | --- | --- |
| H a | 0.2512 | 0.9081 | 0.2644 | 0.0357 | 0.0399 | 0.0517 | 0.0424 | 3.35 |
| H a | 0.8238 | 0.8129 | 0.0325 | 0.0304 | 0.0528 | 0.0652 | 0.0495 | 3.91 |
| H a | 0.0309 | 0.6511 | 0.3344 | 0.0492 | 0.0606 | 0.0777 | 0.0625 | 4.94 |
| H a | 0.5317 | 0.9523 | 0.3766 | 0.0376 | 0.0417 | 0.0466 | 0.0420 | 3.31 |
| H a | 0.0364 | 0.6984 | 0.8469 | 0.0457 | 0.0600 | 0.1273 | 0.0777 | 6.13 |
| H a | 0.3366 | 0.5216 | 0.4718 | 0.0440 | 0.0522 | 0.0809 | 0.0590 | 4.66 |
| H a | 0.6584 | 0.4142 | 0.7925 | 0.0354 | 0.0404 | 0.0681 | 0.0480 | 3.79 |
| H a | 0.3323 | 0.5195 | 0.0443 | 0.0485 | 0.0848 | 0.1249 | 0.0861 | 6.79 |
| H a | 0.5408 | 0.3095 | 0.5419 | 0.0316 | 0.0434 | 0.0554 | 0.0435 | 3.43 |
| H a | 0.2605 | 0.1540 | 0.3870 | 0.0369 | 0.0461 | 0.0756 | 0.0529 | 4.17 |
| H a | 0.5431 | 0.1986 | 0.6644 | 0.0292 | 0.0355 | 0.0736 | 0.0461 | 3.64 |
| H a | 0.7789 | 0.4038 | 0.6840 | 0.0294 | 0.0431 | 0.0750 | 0.0492 | 3.88 |
| H a | 0.1089 | 0.1450 | 0.8834 | 0.0434 | 0.0665 | 0.2783 | 0.1294 | 10.22 |
| H a | 0.7901 | 0.2858 | 0.8095 | 0.0336 | 0.0486 | 0.0613 | 0.0479 | 3.78 |
| H a | 0.0398 | 0.9274 | 0.6538 | 0.0664 | 0.1210 | 0.2892 | 0.1589 | 12.54 |
| H a | 0.6746 | 0.1809 | 0.5635 | 0.0336 | 0.0443 | 0.0489 | 0.0423 | 3.34 |
| H a | 0.2986 | 0.0228 | 0.9003 | 0.0453 | 0.1094 | 0.2408 | 0.1318 | 10.41 |
| H a | 0.6558 | 0.6756 | 0.4362 | 0.0468 | 0.0569 | 0.0650 | 0.0562 | 4.44 |
| H a | 0.7020 | 0.3659 | 0.2118 | 0.0468 | 0.0538 | 0.0700 | 0.0569 | 4.49 |
| H a | 0.4116 | 0.0977 | 0.2527 | 0.0322 | 0.0459 | 0.0505 | 0.0429 | 3.39 |
| H a | 0.5713 | 0.9464 | 0.9892 | 0.0305 | 0.0426 | 0.0595 | 0.0442 | 3.49 |
| H a | 0.2328 | 0.1501 | 0.7359 | 0.0380 | 0.0952 | 0.1312 | 0.0881 | 6.96 |
| H a | 0.6755 | 0.8990 | 0.8625 | 0.0319 | 0.0501 | 0.0783 | 0.0534 | 4.22 |
| H a | 0.0341 | 0.3487 | 0.5100 | 0.0450 | 0.0495 | 0.1288 | 0.0744 | 5.88 |
| H a | 0.5659 | 0.7336 | 0.9105 | 0.0372 | 0.0485 | 0.0585 | 0.0480 | 3.79 |
| H a | 0.8298 | 0.0284 | 0.1094 | 0.0358 | 0.0515 | 0.0815 | 0.0563 | 4.44 |
| H a | 0.4061 | 0.9709 | 0.5427 | 0.0340 | 0.0473 | 0.0866 | 0.0560 | 4.42 |
| H a | 0.7146 | 0.8769 | 0.1548 | 0.0323 | 0.0506 | 0.0564 | 0.0464 | 3.67 |
| Sc a | 0.4341 | 0.0828 | 0.4340 | 0.0190 | 0.0193 | 0.0239 | 0.0208 | 1.64 |
| Fe a | 0.6975 | 0.8819 | 0.0081 | 0.0207 | 0.0218 | 0.0276 | 0.0234 | 1.84 |
| Co a | 0.6642 | 0.2981 | 0.6752 | 0.0188 | 0.0221 | 0.0283 | 0.0231 | 1.82 |
| Ga a | 0.1715 | 0.0607 | 0.7939 | 0.0305 | 0.0374 | 0.0741 | 0.0473 | 3.74 |
| Cs a | 0.3565 | 0.3893 | 0.6716 | 0.0245 | 0.0407 | 0.0478 | 0.0377 | 2.97 |
| Cs a | 0.0179 | 0.3416 | 0.2527 | 0.0364 | 0.0367 | 0.0695 | 0.0475 | 3.75 |
| Cs a | 0.9172 | 0.5890 | 0.5219 | 0.0314 | 0.0360 | 0.0596 | 0.0423 | 3.34 |
| Cs a | 0.9525 | 0.5985 | 0.0209 | 0.0251 | 0.0387 | 0.0543 | 0.0394 | 3.11 |
| Cs a | 0.3545 | 0.6970 | 0.3267 | 0.0227 | 0.0345 | 0.0491 | 0.0354 | 2.80 |
| Cs a | 0.6596 | 0.6131 | 0.1470 | 0.0289 | 0.0522 | 0.0695 | 0.0502 | 3.96 |
| Cs a | 0.6709 | 0.6280 | 0.6914 | 0.0253 | 0.0321 | 0.0367 | 0.0314 | 2.48 |
| Cs a | 0.4358 | 0.3599 | 0.2543 | 0.0303 | 0.0468 | 0.0779 | 0.0517 | 4.08 |
| Cs a | 0.0437 | 0.3580 | 0.7678 | 0.0253 | 0.0339 | 0.0644 | 0.0412 | 3.25 |
| Cs a | 0.3742 | 0.8164 | 0.0520 | 0.0275 | 0.0292 | 0.0423 | 0.0330 | 2.61 |
| Cs a | 0.0679 | 0.9822 | 0.0450 | 0.0245 | 0.0327 | 0.0505 | 0.0359 | 2.83 |
| Cs a | 0.5888 | 0.1609 | 0.9057 | 0.0255 | 0.0358 | 0.0504 | 0.0372 | 2.94 |
| Cs a | 0.7465 | 0.9785 | 0.6606 | 0.0248 | 0.0335 | 0.0454 | 0.0346 | 2.73 |
| Cs a | 0.7179 | 0.1469 | 0.3197 | 0.0258 | 0.0337 | 0.0393 | 0.0329 | 2.60 |
| Cs a | 0.3296 | 0.7833 | 0.6681 | 0.0314 | 0.0445 | 0.0502 | 0.0420 | 3.32 |
| Cs a | 0.0456 | 0.9533 | 0.3740 | 0.0303 | 0.0314 | 0.0517 | 0.0378 | 2.98 |

| T (K) | Mean U of H | Mean U of Sc | Mean U of Fe | Mean U of Co | Mean U of Ga | Mean U of Cs |
| --- | --- | --- | --- | --- | --- | --- |
| 0 | 0.0279 | 0.0027 | 0.0028 | 0.0027 | 0.0043 | 0.0029 |
| 100 | 0.0366 | 0.0076 | 0.0084 | 0.0082 | 0.0163 | 0.0134 |
| 200 | 0.0494 | 0.0141 | 0.0158 | 0.0156 | 0.0317 | 0.0263 |
| 300 | 0.0640 | 0.0208 | 0.0234 | 0.0231 | 0.0473 | 0.0394 |
| 400 | 0.0797 | 0.0275 | 0.0310 | 0.0306 | 0.0630 | 0.0525 |
| 600 | 0.1126 | 0.0411 | 0.0464 | 0.0458 | 0.0943 | 0.0786 |
| 900 | 0.1639 | 0.0615 | 0.0695 | 0.0687 | 0.1414 | 0.1179 |

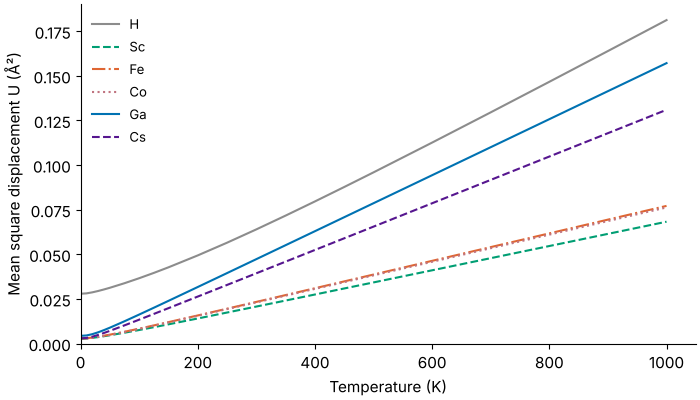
The harmonic mean square displacement along one direction in ordering F1-1, averaged over directions and over each element's atoms. What remains at 0 K is zero-point motion.

#### The strongest X-ray line, worked through

For 2 2 −2, d = 3.6568 Å, so 2θ = 24.32° and sin θ/λ = 0.1367 per Å. Each element's sum is over its atoms in the calculated cell of 48, and holds their phases and thermal factors.

| Element | f (electrons) | Sum, real part | Imaginary part |
| --- | --- | --- | --- |
| H | 0.75 | −2.880 | −8.580 |
| Sc | 17.08 | 0.491 | 0.839 |
| Fe | 22.31 | 0.605 | 0.755 |
| Co | 23.38 | −0.866 | −0.436 |
| Ga | 27.28 | 0.676 | −0.661 |
| Cs | 48.19 | 5.169 | 7.099 |

Adding f times each sum gives |F| = 431.2 electrons. The line's strength is |F|² times the number of equivalent reflections, 2, times the Lorentz and polarisation factor (1 + cos²2θ)/(sin²θ·cos θ) = 42.2. Neutrons have the same form without the factor 1 + cos²2θ.

#### Lines

From 2θ = 3.1° to 70°, 630 distinct reflections reach 1% of the strongest for X-rays or for neutrons. These are the 150 strongest. Reflections that overlap are listed apart.

| h k l | d (Å) | 2θ (°) | Equivalents | X-ray F (electrons) | X-ray strength (strongest = 100) | Neutron F (fm) | Neutron strength (strongest = 100) |
| --- | --- | --- | --- | --- | --- | --- | --- |
| 0 1 1 | 5.6721 | 15.61 | 2 | 64.2 | 5.5 | 16.2 | 6.5 |
| 1 1 −2 | 5.5559 | 15.94 | 2 | 12.1 | 0.2 | 17.9 | 7.6 |
| 2 0 0 | 4.6192 | 19.20 | 2 | 55.3 | 2.7 | 19.4 | 6.2 |
| 0 0 2 | 4.5843 | 19.35 | 2 | 160.8 | 22.4 | 11.1 | 2.0 |
| 0 2 −2 | 4.5087 | 19.67 | 2 | 101.5 | 8.6 | 17.4 | 4.8 |
| 2 1 −2 | 4.4887 | 19.76 | 2 | 77.0 | 4.9 | 22.8 | 8.1 |
| 1 2 −2 | 4.4601 | 19.89 | 2 | 87.3 | 6.2 | 6.9 | 0.7 |
| −1 1 2 | 4.2481 | 20.89 | 2 | 115.4 | 9.8 | 41.0 | 23.5 |
| 2 −2 0 | 4.1905 | 21.18 | 2 | 241.2 | 41.7 | 39.4 | 21.2 |
| −2 1 2 | 4.1487 | 21.40 | 2 | 263.3 | 48.7 | 42.7 | 24.4 |
| −2 2 1 | 4.0020 | 22.19 | 2 | 226.8 | 33.5 | 31.6 | 12.4 |
| 1 1 1 | 3.9946 | 22.24 | 2 | 158.7 | 16.3 | 23.1 | 6.6 |
| 1 2 0 | 3.9090 | 22.73 | 2 | 395.6 | 97.0 | 64.0 | 48.6 |
| 1 −1 2 | 3.8285 | 23.21 | 2 | 273.6 | 44.4 | 58.0 | 38.4 |
| 1 1 −3 | 3.7827 | 23.50 | 2 | 380.7 | 83.8 | 51.1 | 29.1 |
| 2 1 0 | 3.7474 | 23.72 | 2 | 303.9 | 52.3 | 43.5 | 20.8 |
| 1 −2 2 | 3.7385 | 23.78 | 2 | 369.9 | 77.2 | 79.1 | 68.3 |
| 0 3 −1 | 3.7302 | 23.84 | 2 | 137.9 | 10.7 | 26.1 | 7.4 |
| 1 −3 1 | 3.6672 | 24.25 | 2 | 174.1 | 16.4 | 30.2 | 9.6 |
| 2 1 −3 | 3.6630 | 24.28 | 2 | 181.2 | 17.7 | 30.8 | 10.0 |
| 2 2 −2 | 3.6568 | 24.32 | 2 | 431.2 | 100.0 | 97.9 | 100.0 |
| 2 −2 1 | 3.6455 | 24.40 | 2 | 112.7 | 6.8 | 13.9 | 2.0 |
| 0 1 2 | 3.6235 | 24.55 | 2 | 356.5 | 67.1 | 62.0 | 39.4 |
| 3 0 −2 | 3.5929 | 24.76 | 2 | 296.4 | 45.5 | 36.1 | 13.1 |
| 1 −3 0 | 3.5796 | 24.85 | 2 | 422.8 | 91.9 | 76.1 | 58.0 |
| 1 2 −3 | 3.5721 | 24.91 | 2 | 174.3 | 15.5 | 13.2 | 1.7 |
| 0 3 −2 | 3.5493 | 25.07 | 2 | 381.1 | 73.3 | 55.1 | 29.9 |
| 3 0 −1 | 3.5452 | 25.10 | 2 | 104.2 | 5.5 | 32.4 | 10.3 |
| 2 2 −1 | 3.4697 | 25.65 | 2 | 133.1 | 8.5 | 30.7 | 8.9 |
| 2 0 1 | 3.4513 | 25.79 | 2 | 249.7 | 29.6 | 49.4 | 22.7 |
| −3 1 2 | 3.4458 | 25.83 | 2 | 288.1 | 39.3 | 44.0 | 18.0 |
| 1 0 2 | 3.4403 | 25.88 | 2 | 143.8 | 9.8 | 13.8 | 1.8 |
| 0 3 0 | 3.3681 | 26.44 | 2 | 227.8 | 23.4 | 19.9 | 3.5 |
| 0 1 −3 | 3.3580 | 26.52 | 2 | 160.7 | 11.6 | 42.6 | 16.0 |
| 0 2 −3 | 3.3354 | 26.71 | 2 | 188.3 | 15.7 | 44.0 | 16.9 |
| 3 1 −2 | 3.3278 | 26.77 | 2 | 272.0 | 32.5 | 22.4 | 4.3 |
| −2 2 2 | 3.3020 | 26.98 | 2 | 304.6 | 40.1 | 63.8 | 34.8 |
| 1 3 −1 | 3.2824 | 27.15 | 2 | 182.6 | 14.2 | 29.7 | 7.5 |
| 3 −1 0 | 3.2717 | 27.24 | 2 | 249.8 | 26.4 | 46.4 | 18.1 |
| −3 2 1 | 3.2638 | 27.30 | 2 | 224.5 | 21.2 | 40.5 | 13.7 |
| 1 −3 2 | 3.2536 | 27.39 | 2 | 284.3 | 33.8 | 58.9 | 28.9 |
| 3 0 −3 | 3.1756 | 28.08 | 2 | 388.0 | 59.8 | 89.8 | 64.0 |
| 2 −3 1 | 3.1579 | 28.24 | 2 | 167.0 | 10.9 | 48.0 | 18.1 |
| 3 −2 0 | 3.1469 | 28.34 | 2 | 334.1 | 43.5 | 47.7 | 17.7 |
| 3 1 −1 | 3.1344 | 28.45 | 2 | 136.7 | 7.2 | 44.7 | 15.4 |
| 3 1 −3 | 3.1219 | 28.57 | 2 | 87.6 | 2.9 | 35.1 | 9.5 |
| 3 0 0 | 3.0795 | 28.97 | 2 | 453.7 | 76.5 | 44.9 | 15.1 |
| −1 3 1 | 3.0785 | 28.98 | 2 | 259.3 | 25.0 | 39.2 | 11.5 |
| 1 3 −3 | 3.0651 | 29.11 | 2 | 160.5 | 9.5 | 17.4 | 2.3 |
| 0 0 3 | 3.0562 | 29.20 | 2 | 304.5 | 33.9 | 49.7 | 18.2 |
| −1 1 3 | 2.9922 | 29.84 | 2 | 177.3 | 11.0 | 29.9 | 6.3 |
| −3 1 3 | 2.9449 | 30.33 | 2 | 264.1 | 23.5 | 44.0 | 13.3 |
| 2 −2 2 | 2.9193 | 30.60 | 2 | 160.9 | 8.6 | 45.6 | 14.0 |
| 1 1 2 | 2.8827 | 31.00 | 2 | 166.4 | 8.9 | 38.2 | 9.6 |
| 2 −1 2 | 2.8714 | 31.12 | 2 | 197.0 | 12.4 | 16.8 | 1.9 |
| 1 3 0 | 2.8666 | 31.18 | 2 | 141.8 | 6.4 | 27.4 | 4.9 |
| 2 1 −4 | 2.8488 | 31.38 | 2 | 277.3 | 24.1 | 31.6 | 6.4 |
| 0 2 2 | 2.8361 | 31.52 | 2 | 215.9 | 14.5 | 16.1 | 1.7 |
| 2 3 −3 | 2.8213 | 31.69 | 2 | 339.5 | 35.3 | 41.0 | 10.6 |
| 3 −3 0 | 2.7937 | 32.01 | 2 | 288.5 | 25.0 | 32.6 | 6.6 |
| 0 4 −2 | 2.7825 | 32.14 | 2 | 231.0 | 15.9 | 24.5 | 3.7 |
| 2 2 −4 | 2.7780 | 32.20 | 2 | 239.7 | 17.0 | 5.3 | 0.2 |
| 1 −1 3 | 2.7639 | 32.37 | 2 | 60.9 | 1.1 | 46.9 | 13.4 |
| 3 −1 1 | 2.7348 | 32.72 | 2 | 178.6 | 9.1 | 42.8 | 10.9 |
| 2 0 −4 | 2.7072 | 33.06 | 2 | 180.3 | 9.1 | 29.2 | 5.0 |
| 1 −3 3 | 2.6884 | 33.30 | 2 | 234.9 | 15.2 | 27.4 | 4.3 |
| −4 1 1 | 2.6815 | 33.39 | 2 | 159.2 | 6.9 | 4.6 | 0.1 |
| 1 −4 0 | 2.6790 | 33.42 | 2 | 120.8 | 4.0 | 40.0 | 9.2 |
| −2 2 3 | 2.6280 | 34.09 | 2 | 159.3 | 6.6 | 17.6 | 1.7 |
| 2 0 2 | 2.6277 | 34.09 | 2 | 205.6 | 11.1 | 21.1 | 2.5 |
| −2 3 2 | 2.6268 | 34.10 | 2 | 261.5 | 17.9 | 12.0 | 0.8 |
| 0 1 3 | 2.6258 | 34.12 | 2 | 205.1 | 11.0 | 21.2 | 2.5 |
| 2 −4 0 | 2.6227 | 34.16 | 2 | 165.7 | 7.2 | 4.7 | 0.1 |
| 1 3 −4 | 2.5911 | 34.59 | 2 | 184.2 | 8.6 | 7.4 | 0.3 |
| 0 4 −3 | 2.5728 | 34.84 | 2 | 164.9 | 6.8 | 13.4 | 0.9 |
| 1 0 −4 | 2.5677 | 34.91 | 2 | 259.2 | 16.7 | 45.1 | 10.7 |
| 3 2 −4 | 2.5621 | 34.99 | 2 | 134.2 | 4.4 | 44.6 | 10.4 |
| 4 1 −3 | 2.5473 | 35.20 | 2 | 195.0 | 9.3 | 20.6 | 2.2 |
| 0 4 0 | 2.5261 | 35.51 | 2 | 231.5 | 12.8 | 47.6 | 11.6 |
| −1 3 2 | 2.5255 | 35.52 | 2 | 170.3 | 6.9 | 25.8 | 3.4 |
| −1 2 3 | 2.4847 | 36.12 | 2 | 159.0 | 5.8 | 38.0 | 7.2 |
| −3 1 4 | 2.4240 | 37.06 | 2 | 191.0 | 8.0 | 8.5 | 0.3 |
| 1 −4 3 | 2.4149 | 37.20 | 2 | 89.6 | 1.7 | 39.3 | 7.2 |
| 3 −4 0 | 2.3914 | 37.58 | 2 | 188.6 | 7.5 | 18.9 | 1.7 |
| 1 2 2 | 2.3851 | 37.68 | 2 | 175.4 | 6.5 | 32.8 | 4.9 |
| 2 3 0 | 2.3658 | 38.00 | 2 | 220.1 | 10.0 | 17.4 | 1.4 |
| 2 4 −2 | 2.3322 | 38.57 | 2 | 215.5 | 9.3 | 37.9 | 6.3 |
| 4 2 −3 | 2.3286 | 38.63 | 2 | 222.6 | 9.9 | 33.2 | 4.8 |
| 1 4 −4 | 2.3112 | 38.94 | 2 | 121.2 | 2.9 | 38.0 | 6.2 |
| 4 0 0 | 2.3096 | 38.97 | 2 | 83.8 | 1.4 | 50.3 | 10.9 |
| 2 −3 3 | 2.2974 | 39.18 | 2 | 274.2 | 14.5 | 35.7 | 5.5 |
| 2 2 −5 | 2.2782 | 39.52 | 2 | 242.8 | 11.1 | 4.0 | 0.1 |
| 0 4 −4 | 2.2543 | 39.96 | 2 | 182.7 | 6.2 | 30.4 | 3.8 |
| −5 1 2 | 2.1992 | 41.01 | 2 | 194.3 | 6.6 | 41.6 | 6.8 |
| 0 5 −3 | 2.1768 | 41.45 | 2 | 211.9 | 7.6 | 4.2 | 0.1 |
| −3 2 4 | 2.1551 | 41.89 | 2 | 171.5 | 4.9 | 43.1 | 7.0 |
| 1 −5 0 | 2.1310 | 42.38 | 2 | 58.8 | 0.6 | 41.9 | 6.5 |
| 1 −5 3 | 2.1121 | 42.78 | 2 | 150.4 | 3.6 | 69.3 | 17.6 |
| 4 1 −5 | 2.1086 | 42.85 | 2 | 111.4 | 2.0 | 47.6 | 8.3 |
| 4 1 0 | 2.1018 | 43.00 | 2 | 206.0 | 6.6 | 5.9 | 0.1 |
| 4 −4 0 | 2.0953 | 43.14 | 2 | 220.9 | 7.6 | 26.6 | 2.5 |
| −4 3 3 | 2.0907 | 43.24 | 2 | 197.7 | 6.0 | 54.8 | 10.8 |
| 5 0 −4 | 2.0790 | 43.49 | 2 | 55.5 | 0.5 | 50.0 | 8.9 |
| 5 1 −4 | 2.0414 | 44.34 | 2 | 213.3 | 6.6 | 50.6 | 8.8 |
| 5 1 −2 | 2.0330 | 44.53 | 2 | 129.1 | 2.4 | 52.7 | 9.5 |
| −5 1 4 | 2.0313 | 44.57 | 2 | 213.3 | 6.6 | 11.5 | 0.5 |
| 1 4 −5 | 2.0240 | 44.74 | 2 | 185.4 | 4.9 | 42.8 | 6.2 |
| 0 5 0 | 2.0209 | 44.81 | 2 | 267.0 | 10.2 | 20.5 | 1.4 |
| 1 0 −5 | 2.0156 | 44.94 | 2 | 237.9 | 8.0 | 47.1 | 7.4 |
| 3 4 −2 | 2.0148 | 44.95 | 2 | 279.7 | 11.1 | 26.5 | 2.4 |
| 2 2 2 | 1.9973 | 45.37 | 2 | 98.7 | 1.4 | 44.0 | 6.4 |
| 1 3 2 | 1.9968 | 45.38 | 2 | 313.7 | 13.6 | 60.4 | 12.0 |
| −1 2 4 | 1.9943 | 45.44 | 2 | 140.7 | 2.7 | 51.8 | 8.8 |
| −2 5 1 | 1.9895 | 45.56 | 2 | 129.3 | 2.3 | 47.0 | 7.2 |
| 3 −2 3 | 1.9424 | 46.73 | 2 | 125.5 | 2.0 | 49.7 | 7.7 |
| 2 5 −4 | 1.9381 | 46.84 | 2 | 315.6 | 12.9 | 70.0 | 15.3 |
| 5 2 −4 | 1.9311 | 47.02 | 2 | 246.0 | 7.7 | 26.1 | 2.1 |
| 2 −3 4 | 1.9254 | 47.17 | 2 | 261.6 | 8.7 | 13.5 | 0.6 |
| 3 −5 2 | 1.9230 | 47.23 | 2 | 114.1 | 1.6 | 44.4 | 6.1 |
| 1 −5 4 | 1.9136 | 47.47 | 2 | 223.5 | 6.3 | 43.6 | 5.8 |
| 5 1 −5 | 1.9081 | 47.62 | 2 | 143.4 | 2.6 | 57.3 | 10.0 |
| 4 −3 2 | 1.8888 | 48.14 | 2 | 187.0 | 4.2 | 48.8 | 7.1 |
| 1 −6 2 | 1.8873 | 48.18 | 2 | 235.6 | 6.7 | 58.8 | 10.3 |
| 4 2 0 | 1.8737 | 48.55 | 2 | 241.1 | 6.9 | 43.0 | 5.4 |
| 3 −1 3 | 1.8710 | 48.62 | 2 | 156.5 | 2.9 | 52.9 | 8.2 |
| 0 6 −2 | 1.8651 | 48.79 | 2 | 184.0 | 4.0 | 59.5 | 10.3 |
| 1 −6 1 | 1.8608 | 48.91 | 2 | 231.3 | 6.3 | 75.8 | 16.7 |
| 5 2 −2 | 1.8604 | 48.92 | 2 | 299.1 | 10.5 | 88.9 | 22.9 |
| 1 5 −5 | 1.8488 | 49.25 | 2 | 182.7 | 3.8 | 49.2 | 7.0 |
| 2 −6 1 | 1.8477 | 49.28 | 2 | 138.0 | 2.2 | 49.0 | 6.9 |
| 5 2 −5 | 1.8460 | 49.33 | 2 | 130.6 | 2.0 | 52.0 | 7.7 |
| −2 3 4 | 1.8454 | 49.34 | 2 | 309.1 | 11.0 | 57.4 | 9.4 |
| 2 −1 4 | 1.8392 | 49.52 | 2 | 214.6 | 5.2 | 63.3 | 11.4 |
| 4 1 −6 | 1.8381 | 49.55 | 2 | 299.2 | 10.2 | 56.7 | 9.1 |
| 2 −6 2 | 1.8336 | 49.68 | 2 | 185.2 | 3.9 | 46.9 | 6.2 |
| 4 1 1 | 1.8318 | 49.73 | 2 | 285.4 | 9.2 | 54.9 | 8.5 |
| 4 −4 2 | 1.8227 | 50.00 | 2 | 251.1 | 7.0 | 66.3 | 12.3 |
| 6 0 −3 | 1.8192 | 50.10 | 2 | 146.4 | 2.4 | 49.3 | 6.8 |
| 1 −2 5 | 1.8173 | 50.16 | 2 | 208.4 | 4.8 | 48.9 | 6.6 |
| −3 2 5 | 1.8156 | 50.21 | 2 | 219.1 | 5.3 | 57.6 | 9.2 |
| 1 3 −6 | 1.8098 | 50.38 | 2 | 343.6 | 12.9 | 68.0 | 12.8 |
| 1 1 4 | 1.8046 | 50.54 | 2 | 207.4 | 4.7 | 49.9 | 6.8 |
| −3 5 2 | 1.8044 | 50.54 | 2 | 245.5 | 6.5 | 55.7 | 8.5 |
| −6 2 3 | 1.7949 | 50.83 | 2 | 212.0 | 4.8 | 58.9 | 9.4 |
| 5 −2 1 | 1.7805 | 51.27 | 2 | 246.7 | 6.4 | 53.4 | 7.6 |
| 1 6 −2 | 1.7743 | 51.46 | 2 | 127.3 | 1.7 | 56.1 | 8.4 |
| 4 3 −6 | 1.7682 | 51.65 | 2 | 242.7 | 6.1 | 59.0 | 9.2 |
| 6 1 −4 | 1.7521 | 52.16 | 2 | 171.7 | 3.0 | 71.4 | 13.3 |
| 3 0 3 | 1.7518 | 52.17 | 2 | 229.1 | 5.3 | 48.4 | 6.1 |
| −4 1 6 | 1.6891 | 54.26 | 2 | 225.1 | 4.7 | 54.4 | 7.2 |

### Ordering F1-2

DFT's static cell, in P1, has a = 10.848, b = 11.190 and c = 11.279 Å, with α = 109.2°, β = 117.4° and γ = 97.6°. The thermal strain comes from the learned potential's phonons in twelve strained cells. To first order it is the elastic compliance times Σ E·γ/V, where E is a mode's energy with its zero-point part, γ its Grüneisen tensor and V the volume. At 300 K that gives 3.29%, 2.29% and 1.07% along a, b and c. The cell then has a = 11.207, b = 11.447 and c = 11.400 Å, with α = 110.1°, β = 117.6° and γ = 96.8°, which is 6.2% larger in volume. The fractional coordinates are left as DFT's.

#### Thermal motion

An atom of mass m has U = Σ E·e·e*/(m·ω²), averaged over the mesh's wave vectors and summed over the branches, where E is a mode's energy with its zero-point part and e the atom's part of its eigenvector. These come from the learned potential's harmonic phonons, on a mesh of 8×6×8. A finite mesh misses a little of the longest waves' motion. At 300 K the distinct sites have the following, in Å², with B = 8π²U for the mean.

| Element and Wyckoff letter | x | y | z | Least U | Middle | Greatest | Mean U | B |
| --- | --- | --- | --- | --- | --- | --- | --- | --- |
| H a | 0.2478 | 0.9067 | 0.2638 | 0.0348 | 0.0396 | 0.0525 | 0.0423 | 3.34 |
| H a | 0.8156 | 0.8106 | 0.0238 | 0.0294 | 0.0505 | 0.0632 | 0.0477 | 3.77 |
| H a | 0.0297 | 0.6523 | 0.3336 | 0.0490 | 0.0606 | 0.0781 | 0.0626 | 4.94 |
| H a | 0.5290 | 0.9496 | 0.3737 | 0.0375 | 0.0402 | 0.0459 | 0.0412 | 3.25 |
| H a | 0.0374 | 0.7009 | 0.8435 | 0.0446 | 0.0598 | 0.1369 | 0.0804 | 6.35 |
| H a | 0.3324 | 0.5222 | 0.4707 | 0.0437 | 0.0511 | 0.0794 | 0.0581 | 4.59 |
| H a | 0.6633 | 0.4213 | 0.7984 | 0.0380 | 0.0424 | 0.0711 | 0.0505 | 3.99 |
| H a | 0.3309 | 0.5213 | 0.0406 | 0.0481 | 0.0848 | 0.1223 | 0.0851 | 6.72 |
| H a | 0.5397 | 0.3056 | 0.5358 | 0.0328 | 0.0509 | 0.0832 | 0.0556 | 4.39 |
| H a | 0.2579 | 0.1524 | 0.3876 | 0.0366 | 0.0449 | 0.0766 | 0.0527 | 4.16 |
| H a | 0.5294 | 0.2012 | 0.6596 | 0.0321 | 0.0368 | 0.0947 | 0.0545 | 4.30 |
| H a | 0.7778 | 0.4103 | 0.6855 | 0.0318 | 0.0455 | 0.0968 | 0.0581 | 4.58 |
| H a | 0.1083 | 0.1456 | 0.8851 | 0.0421 | 0.0665 | 0.1506 | 0.0864 | 6.82 |
| H a | 0.7952 | 0.2866 | 0.8220 | 0.0346 | 0.0516 | 0.0677 | 0.0513 | 4.05 |
| H a | 0.0489 | 0.9291 | 0.6618 | 0.0622 | 0.0972 | 0.2162 | 0.1252 | 9.89 |
| H a | 0.6655 | 0.1715 | 0.5608 | 0.0364 | 0.0419 | 0.0550 | 0.0445 | 3.51 |
| H a | 0.3066 | 0.0317 | 0.9100 | 0.0433 | 0.0935 | 0.2233 | 0.1200 | 9.47 |
| H a | 0.6559 | 0.6746 | 0.4313 | 0.0453 | 0.0550 | 0.0647 | 0.0550 | 4.34 |
| H a | 0.7003 | 0.3640 | 0.2080 | 0.0461 | 0.0544 | 0.0664 | 0.0556 | 4.39 |
| H a | 0.4078 | 0.0962 | 0.2510 | 0.0322 | 0.0469 | 0.0507 | 0.0433 | 3.42 |
| H a | 0.5768 | 0.9473 | 0.9940 | 0.0294 | 0.0414 | 0.0583 | 0.0430 | 3.40 |
| H a | 0.2347 | 0.1536 | 0.7395 | 0.0376 | 0.0903 | 0.1206 | 0.0828 | 6.54 |
| H a | 0.6788 | 0.8930 | 0.8638 | 0.0306 | 0.0488 | 0.0710 | 0.0501 | 3.96 |
| H a | 0.0293 | 0.3397 | 0.5051 | 0.0445 | 0.0482 | 0.1233 | 0.0720 | 5.68 |
| H a | 0.5706 | 0.7385 | 0.9085 | 0.0366 | 0.0459 | 0.0549 | 0.0458 | 3.62 |
| H a | 0.8204 | 0.0244 | 0.1073 | 0.0358 | 0.0472 | 0.0707 | 0.0513 | 4.05 |
| H a | 0.4092 | 0.9679 | 0.5439 | 0.0350 | 0.0508 | 0.0856 | 0.0571 | 4.51 |
| H a | 0.7115 | 0.8780 | 0.1495 | 0.0306 | 0.0476 | 0.0539 | 0.0440 | 3.48 |
| Sc a | 0.4312 | 0.0796 | 0.4324 | 0.0184 | 0.0205 | 0.0234 | 0.0208 | 1.64 |
| Fe a | 0.6654 | 0.2982 | 0.6785 | 0.0190 | 0.0227 | 0.0327 | 0.0248 | 1.96 |
| Co a | 0.6963 | 0.8815 | 0.0070 | 0.0198 | 0.0216 | 0.0260 | 0.0224 | 1.77 |
| Ga a | 0.1763 | 0.0644 | 0.7996 | 0.0287 | 0.0370 | 0.0584 | 0.0414 | 3.27 |
| Cs a | 0.3533 | 0.3905 | 0.6702 | 0.0243 | 0.0400 | 0.0470 | 0.0371 | 2.93 |
| Cs a | 0.0147 | 0.3422 | 0.2494 | 0.0352 | 0.0379 | 0.0688 | 0.0473 | 3.74 |
| Cs a | 0.9155 | 0.5841 | 0.5183 | 0.0297 | 0.0352 | 0.0605 | 0.0418 | 3.30 |
| Cs a | 0.9550 | 0.6039 | 0.0210 | 0.0237 | 0.0385 | 0.0558 | 0.0393 | 3.11 |
| Cs a | 0.3535 | 0.6958 | 0.3252 | 0.0226 | 0.0330 | 0.0474 | 0.0344 | 2.71 |
| Cs a | 0.6587 | 0.6114 | 0.1390 | 0.0298 | 0.0502 | 0.0677 | 0.0492 | 3.89 |
| Cs a | 0.6671 | 0.6291 | 0.6892 | 0.0245 | 0.0291 | 0.0363 | 0.0300 | 2.37 |
| Cs a | 0.4351 | 0.3585 | 0.2521 | 0.0307 | 0.0446 | 0.0557 | 0.0437 | 3.45 |
| Cs a | 0.0429 | 0.3568 | 0.7681 | 0.0259 | 0.0326 | 0.0677 | 0.0421 | 3.32 |
| Cs a | 0.3745 | 0.8179 | 0.0514 | 0.0269 | 0.0289 | 0.0437 | 0.0332 | 2.62 |
| Cs a | 0.0632 | 0.9817 | 0.0442 | 0.0232 | 0.0323 | 0.0515 | 0.0357 | 2.82 |
| Cs a | 0.5913 | 0.1570 | 0.9058 | 0.0252 | 0.0357 | 0.0475 | 0.0361 | 2.85 |
| Cs a | 0.7468 | 0.9718 | 0.6564 | 0.0253 | 0.0330 | 0.0486 | 0.0356 | 2.81 |
| Cs a | 0.7152 | 0.1438 | 0.3167 | 0.0258 | 0.0329 | 0.0396 | 0.0328 | 2.59 |
| Cs a | 0.3313 | 0.7853 | 0.6703 | 0.0304 | 0.0434 | 0.0494 | 0.0411 | 3.24 |
| Cs a | 0.0405 | 0.9532 | 0.3733 | 0.0278 | 0.0319 | 0.0523 | 0.0373 | 2.95 |

| T (K) | Mean U of H | Mean U of Sc | Mean U of Fe | Mean U of Co | Mean U of Ga | Mean U of Cs |
| --- | --- | --- | --- | --- | --- | --- |
| 0 | 0.0279 | 0.0027 | 0.0030 | 0.0027 | 0.0041 | 0.0029 |
| 100 | 0.0358 | 0.0076 | 0.0088 | 0.0080 | 0.0143 | 0.0131 |
| 200 | 0.0476 | 0.0141 | 0.0167 | 0.0151 | 0.0277 | 0.0258 |
| 300 | 0.0613 | 0.0208 | 0.0248 | 0.0224 | 0.0414 | 0.0385 |
| 400 | 0.0760 | 0.0276 | 0.0329 | 0.0298 | 0.0551 | 0.0513 |
| 600 | 0.1072 | 0.0411 | 0.0493 | 0.0445 | 0.0825 | 0.0769 |
| 900 | 0.1558 | 0.0616 | 0.0738 | 0.0667 | 0.1236 | 0.1154 |

#### The strongest X-ray line, worked through

For 2 2 −2, d = 3.7513 Å, so 2θ = 23.70° and sin θ/λ = 0.1333 per Å. Each element's sum is over its atoms in the calculated cell of 48, and holds their phases and thermal factors.

| Element | f (electrons) | Sum, real part | Imaginary part |
| --- | --- | --- | --- |
| H | 0.76 | −2.615 | −8.237 |
| Sc | 17.19 | 0.537 | 0.810 |
| Fe | 22.44 | −0.874 | −0.412 |
| Co | 23.51 | 0.610 | 0.752 |
| Ga | 27.41 | 0.702 | −0.641 |
| Cs | 48.42 | 5.160 | 7.074 |

Adding f times each sum gives |F| = 435.6 electrons. The line's strength is |F|² times the number of equivalent reflections, 2, times the Lorentz and polarisation factor (1 + cos²2θ)/(sin²θ·cos θ) = 44.6. Neutrons have the same form without the factor 1 + cos²2θ.

#### Lines

From 2θ = 3.1° to 70°, 665 distinct reflections reach 1% of the strongest for X-rays or for neutrons. These are the 150 strongest. Reflections that overlap are listed apart.

| h k l | d (Å) | 2θ (°) | Equivalents | X-ray F (electrons) | X-ray strength (strongest = 100) | Neutron F (fm) | Neutron strength (strongest = 100) |
| --- | --- | --- | --- | --- | --- | --- | --- |
| 0 1 0 | 10.1366 | 8.72 | 2 | 37.2 | 5.6 | 9.2 | 8.5 |
| 1 1 −2 | 5.5899 | 15.84 | 2 | 13.9 | 0.2 | 17.6 | 9.6 |
| 2 0 −2 | 4.7870 | 18.52 | 2 | 59.7 | 3.1 | 20.6 | 9.7 |
| 2 0 0 | 4.6796 | 18.95 | 2 | 57.2 | 2.7 | 21.2 | 9.9 |
| 2 1 −2 | 4.5826 | 19.35 | 2 | 85.4 | 5.9 | 25.8 | 13.9 |
| 0 2 −2 | 4.5361 | 19.55 | 2 | 107.8 | 9.1 | 33.4 | 23.0 |
| 0 0 2 | 4.5035 | 19.70 | 2 | 155.5 | 18.7 | 23.6 | 11.3 |
| 2 −2 0 | 4.2083 | 21.09 | 2 | 240.9 | 39.0 | 40.6 | 29.2 |
| −1 1 2 | 4.1676 | 21.30 | 2 | 109.4 | 7.9 | 41.3 | 29.6 |
| −2 1 2 | 4.1126 | 21.59 | 2 | 263.4 | 44.4 | 37.1 | 23.3 |
| −2 2 1 | 3.9859 | 22.29 | 2 | 231.1 | 32.0 | 45.9 | 33.6 |
| 1 1 1 | 3.9762 | 22.34 | 2 | 156.4 | 14.6 | 19.9 | 6.3 |
| 1 2 0 | 3.9402 | 22.55 | 2 | 387.6 | 87.8 | 66.5 | 68.9 |
| 1 −1 2 | 3.7995 | 23.39 | 2 | 273.9 | 40.6 | 59.3 | 50.9 |
| 2 1 0 | 3.7943 | 23.43 | 2 | 297.7 | 47.8 | 33.6 | 16.3 |
| 0 3 −1 | 3.7745 | 23.55 | 2 | 130.2 | 9.0 | 12.0 | 2.1 |
| 1 1 −3 | 3.7557 | 23.67 | 2 | 385.5 | 78.5 | 65.4 | 60.6 |
| 2 2 −2 | 3.7513 | 23.70 | 2 | 435.6 | 100.0 | 84.1 | 100.0 |
| 1 −2 2 | 3.7367 | 23.79 | 2 | 362.4 | 68.6 | 62.4 | 54.7 |
| 1 −3 1 | 3.6925 | 24.08 | 2 | 175.0 | 15.6 | 40.6 | 22.6 |
| 2 1 −3 | 3.6841 | 24.14 | 2 | 186.0 | 17.5 | 39.8 | 21.6 |
| 2 −2 1 | 3.6603 | 24.30 | 2 | 118.8 | 7.1 | 24.7 | 8.2 |
| 3 0 −2 | 3.6502 | 24.37 | 2 | 284.5 | 40.2 | 47.5 | 30.3 |
| −3 1 1 | 3.6486 | 24.38 | 2 | 105.8 | 5.6 | 30.1 | 12.2 |
| 3 0 −1 | 3.6138 | 24.61 | 2 | 111.7 | 6.1 | 24.2 | 7.7 |
| 1 2 −3 | 3.5945 | 24.75 | 2 | 173.4 | 14.5 | 21.2 | 5.9 |
| 0 3 −2 | 3.5934 | 24.76 | 2 | 383.8 | 70.8 | 53.1 | 36.6 |
| 1 −3 0 | 3.5826 | 24.83 | 2 | 424.5 | 86.1 | 65.3 | 55.1 |
| 0 1 2 | 3.5610 | 24.99 | 2 | 360.3 | 61.2 | 56.8 | 41.3 |
| 2 2 −1 | 3.5452 | 25.10 | 2 | 137.9 | 8.9 | 34.1 | 14.7 |
| −3 1 2 | 3.4605 | 25.72 | 2 | 299.8 | 39.9 | 42.9 | 22.2 |
| 2 0 1 | 3.4574 | 25.75 | 2 | 261.1 | 30.2 | 52.1 | 32.8 |
| 3 1 −2 | 3.4087 | 26.12 | 2 | 273.4 | 32.1 | 20.8 | 5.1 |
| 1 0 2 | 3.4023 | 26.17 | 2 | 152.2 | 9.9 | 18.1 | 3.8 |
| 0 3 0 | 3.3789 | 26.36 | 2 | 223.1 | 21.0 | 30.6 | 10.8 |
| 1 3 −1 | 3.3357 | 26.70 | 2 | 196.6 | 15.8 | 38.4 | 16.6 |
| 0 2 −3 | 3.3257 | 26.79 | 2 | 178.5 | 13.0 | 40.0 | 17.9 |
| 0 1 −3 | 3.3160 | 26.87 | 2 | 165.3 | 11.1 | 30.5 | 10.3 |
| 2 −3 0 | 3.3138 | 26.88 | 2 | 86.4 | 3.0 | 28.8 | 9.2 |
| 3 −1 0 | 3.3080 | 26.93 | 2 | 248.4 | 24.8 | 29.8 | 9.9 |
| −3 2 1 | 3.2769 | 27.19 | 2 | 225.2 | 20.0 | 46.4 | 23.4 |
| 1 −3 2 | 3.2716 | 27.24 | 2 | 291.1 | 33.3 | 59.2 | 38.0 |
| −2 2 2 | 3.2603 | 27.33 | 2 | 302.8 | 35.8 | 55.0 | 32.6 |
| 3 1 −1 | 3.2027 | 27.83 | 2 | 141.5 | 7.5 | 41.4 | 17.8 |
| 3 0 −3 | 3.1913 | 27.94 | 2 | 382.9 | 54.6 | 87.3 | 78.6 |
| 3 1 −3 | 3.1736 | 28.09 | 2 | 82.9 | 2.5 | 34.3 | 12.0 |
| 2 −3 1 | 3.1730 | 28.10 | 2 | 167.1 | 10.3 | 60.6 | 37.6 |
| 3 −2 0 | 3.1705 | 28.12 | 2 | 330.9 | 40.2 | 47.5 | 23.0 |
| 3 0 0 | 3.1197 | 28.59 | 2 | 463.7 | 76.2 | 42.2 | 17.6 |
| 1 3 −3 | 3.1104 | 28.68 | 2 | 160.0 | 9.0 | 19.2 | 3.6 |
| −1 3 1 | 3.0552 | 29.21 | 2 | 260.9 | 23.1 | 40.2 | 15.4 |
| 0 3 −3 | 3.0241 | 29.51 | 2 | 46.3 | 0.7 | 33.6 | 10.5 |
| 1 2 1 | 3.0235 | 29.52 | 2 | 84.7 | 2.4 | 40.4 | 15.2 |
| 0 0 3 | 3.0023 | 29.73 | 2 | 298.8 | 29.1 | 49.6 | 22.5 |
| −1 1 3 | 2.9325 | 30.46 | 2 | 179.9 | 10.0 | 18.8 | 3.1 |
| −3 1 3 | 2.9291 | 30.49 | 2 | 268.0 | 22.2 | 34.8 | 10.6 |
| 2 1 1 | 2.9190 | 30.60 | 2 | 65.1 | 1.3 | 30.0 | 7.8 |
| 2 −2 2 | 2.9177 | 30.62 | 2 | 162.2 | 8.1 | 29.9 | 7.8 |
| 1 3 0 | 2.8855 | 30.97 | 2 | 141.8 | 6.0 | 35.0 | 10.4 |
| 2 3 −3 | 2.8842 | 30.98 | 2 | 347.8 | 36.1 | 34.6 | 10.2 |
| 2 −1 2 | 2.8612 | 31.24 | 2 | 199.5 | 11.7 | 9.7 | 0.8 |
| 1 1 2 | 2.8516 | 31.34 | 2 | 168.3 | 8.2 | 32.8 | 8.9 |
| 2 1 −4 | 2.8354 | 31.53 | 2 | 278.4 | 22.3 | 21.3 | 3.7 |
| 0 4 −2 | 2.8200 | 31.70 | 2 | 216.4 | 13.3 | 18.5 | 2.8 |
| 3 −3 0 | 2.8056 | 31.87 | 2 | 278.9 | 21.9 | 41.2 | 13.7 |
| 0 2 2 | 2.7965 | 31.98 | 2 | 225.0 | 14.1 | 24.2 | 4.7 |
| 2 2 −4 | 2.7949 | 32.00 | 2 | 232.5 | 15.1 | 2.7 | 0.1 |
| 0 4 −1 | 2.7906 | 32.05 | 2 | 118.1 | 3.9 | 33.6 | 9.0 |
| 3 −1 1 | 2.7493 | 32.54 | 2 | 176.8 | 8.4 | 48.3 | 18.1 |
| 2 3 −1 | 2.7484 | 32.55 | 2 | 132.2 | 4.7 | 37.8 | 11.1 |
| 3 1 0 | 2.7361 | 32.70 | 2 | 133.2 | 4.7 | 32.4 | 8.1 |
| 1 −1 3 | 2.7335 | 32.73 | 2 | 60.1 | 1.0 | 46.6 | 16.6 |
| 3 2 −1 | 2.6931 | 33.24 | 2 | 150.3 | 5.8 | 34.8 | 9.0 |
| 1 −3 3 | 2.6903 | 33.28 | 2 | 245.6 | 15.4 | 18.2 | 2.5 |
| 2 0 −4 | 2.6704 | 33.53 | 2 | 185.1 | 8.6 | 26.7 | 5.2 |
| 2 0 2 | 2.6144 | 34.27 | 2 | 194.9 | 9.1 | 29.1 | 6.0 |
| 1 3 −4 | 2.6074 | 34.37 | 2 | 187.2 | 8.4 | 17.6 | 2.2 |
| 4 1 −3 | 2.6017 | 34.44 | 2 | 195.6 | 9.1 | 12.0 | 1.0 |
| 3 2 −4 | 2.6009 | 34.45 | 2 | 138.3 | 4.5 | 43.1 | 13.0 |
| −2 3 2 | 2.5951 | 34.53 | 2 | 257.1 | 15.6 | 6.3 | 0.3 |
| 0 1 3 | 2.5785 | 34.76 | 2 | 216.8 | 10.9 | 26.4 | 4.8 |
| 0 4 0 | 2.5341 | 35.39 | 2 | 244.3 | 13.4 | 50.5 | 16.9 |
| 1 0 −4 | 2.5213 | 35.58 | 2 | 244.7 | 13.2 | 51.0 | 17.1 |
| 1 0 3 | 2.4933 | 35.99 | 2 | 145.4 | 4.6 | 34.6 | 7.7 |
| −1 3 2 | 2.4922 | 36.01 | 2 | 167.2 | 6.0 | 37.4 | 9.0 |
| −1 2 3 | 2.4385 | 36.83 | 2 | 150.1 | 4.6 | 36.2 | 8.1 |
| 1 −4 3 | 2.4287 | 36.98 | 2 | 91.8 | 1.7 | 37.3 | 8.5 |
| 3 −4 0 | 2.3968 | 37.49 | 2 | 197.8 | 7.7 | 9.4 | 0.5 |
| 1 3 1 | 2.3905 | 37.60 | 2 | 144.8 | 4.1 | 36.7 | 8.0 |
| 4 2 −3 | 2.3882 | 37.63 | 2 | 229.5 | 10.3 | 24.6 | 3.6 |
| 2 3 0 | 2.3874 | 37.65 | 2 | 224.0 | 9.8 | 17.6 | 1.8 |
| 2 4 −2 | 2.3813 | 37.75 | 2 | 218.2 | 9.2 | 40.8 | 9.8 |
| 4 0 0 | 2.3398 | 38.44 | 2 | 81.5 | 1.2 | 52.3 | 15.6 |
| 2 −3 3 | 2.2953 | 39.22 | 2 | 280.5 | 14.0 | 32.5 | 5.8 |
| 2 1 2 | 2.2946 | 39.23 | 2 | 61.6 | 0.7 | 42.8 | 10.1 |
| 2 2 −5 | 2.2735 | 39.61 | 2 | 245.6 | 10.5 | 13.4 | 1.0 |
| −5 1 2 | 2.2318 | 40.38 | 2 | 199.0 | 6.6 | 41.1 | 8.8 |
| 1 5 −2 | 2.1595 | 41.80 | 2 | 97.0 | 1.5 | 40.0 | 7.8 |
| 1 −5 0 | 2.1341 | 42.32 | 2 | 77.3 | 0.9 | 46.5 | 10.4 |
| 1 −5 3 | 2.1302 | 42.40 | 2 | 141.9 | 3.0 | 66.5 | 21.2 |
| −5 2 1 | 2.1224 | 42.56 | 2 | 138.0 | 2.8 | 49.0 | 11.4 |
| 4 1 −5 | 2.1201 | 42.61 | 2 | 117.1 | 2.0 | 47.3 | 10.6 |
| 5 0 −4 | 2.1037 | 42.96 | 2 | 52.7 | 0.4 | 47.3 | 10.5 |
| 5 1 −4 | 2.0796 | 43.48 | 2 | 222.9 | 7.0 | 43.2 | 8.6 |
| 5 1 −2 | 2.0786 | 43.50 | 2 | 126.1 | 2.2 | 51.2 | 12.0 |
| −4 3 3 | 2.0762 | 43.56 | 2 | 191.4 | 5.2 | 45.0 | 9.2 |
| 3 4 −2 | 2.0590 | 43.94 | 2 | 272.7 | 10.3 | 27.6 | 3.4 |
| 1 4 −5 | 2.0367 | 44.45 | 2 | 200.0 | 5.4 | 52.9 | 12.3 |
| 0 5 0 | 2.0273 | 44.66 | 2 | 253.9 | 8.6 | 18.7 | 1.5 |
| 1 3 2 | 1.9821 | 45.74 | 2 | 309.1 | 12.1 | 70.6 | 20.9 |
| −2 5 1 | 1.9809 | 45.77 | 2 | 124.1 | 1.9 | 46.4 | 9.0 |
| 1 0 −5 | 1.9787 | 45.82 | 2 | 241.0 | 7.3 | 59.3 | 14.7 |
| 2 5 −4 | 1.9777 | 45.85 | 2 | 317.7 | 12.7 | 60.1 | 15.1 |
| 5 2 −4 | 1.9766 | 45.87 | 2 | 243.9 | 7.5 | 26.2 | 2.9 |
| 2 4 0 | 1.9701 | 46.03 | 2 | 43.8 | 0.2 | 43.7 | 7.9 |
| −1 2 4 | 1.9557 | 46.39 | 2 | 143.8 | 2.5 | 46.0 | 8.7 |
| 3 −2 3 | 1.9372 | 46.86 | 2 | 121.2 | 1.8 | 50.2 | 10.1 |
| 3 −5 2 | 1.9325 | 46.98 | 2 | 136.6 | 2.2 | 53.6 | 11.5 |
| 5 1 −5 | 1.9313 | 47.01 | 2 | 138.7 | 2.3 | 55.2 | 12.2 |
| 2 −3 4 | 1.9173 | 47.38 | 2 | 252.9 | 7.5 | 20.0 | 1.6 |
| 1 −6 2 | 1.9047 | 47.71 | 2 | 235.4 | 6.4 | 56.6 | 12.5 |
| 5 2 −2 | 1.9035 | 47.74 | 2 | 303.8 | 10.6 | 85.6 | 28.6 |
| 2 −2 4 | 1.8997 | 47.84 | 2 | 225.5 | 5.8 | 43.9 | 7.5 |
| 4 2 0 | 1.8971 | 47.91 | 2 | 248.3 | 7.0 | 48.4 | 9.1 |
| 4 −3 2 | 1.8953 | 47.96 | 2 | 191.4 | 4.2 | 49.6 | 9.5 |
| 0 6 −2 | 1.8873 | 48.18 | 2 | 177.2 | 3.5 | 62.3 | 14.9 |
| 5 2 −5 | 1.8801 | 48.37 | 2 | 137.5 | 2.1 | 44.6 | 7.6 |
| 1 −6 1 | 1.8722 | 48.59 | 2 | 224.9 | 5.6 | 74.6 | 21.0 |
| 1 5 −5 | 1.8694 | 48.67 | 2 | 183.1 | 3.7 | 45.4 | 7.8 |
| 2 −6 1 | 1.8564 | 49.03 | 2 | 142.6 | 2.2 | 45.7 | 7.8 |
| 6 0 −3 | 1.8540 | 49.10 | 2 | 161.6 | 2.8 | 47.1 | 8.2 |
| 4 1 1 | 1.8440 | 49.38 | 2 | 285.9 | 8.7 | 55.6 | 11.4 |
| 4 2 −6 | 1.8421 | 49.44 | 2 | 232.0 | 5.7 | 53.8 | 10.6 |
| 4 1 −6 | 1.8355 | 49.63 | 2 | 283.5 | 8.4 | 61.4 | 13.8 |
| 4 −4 2 | 1.8301 | 49.78 | 2 | 245.3 | 6.3 | 55.3 | 11.1 |
| 2 −1 4 | 1.8209 | 50.05 | 2 | 211.1 | 4.6 | 55.3 | 11.0 |
| −2 3 4 | 1.8121 | 50.31 | 2 | 302.2 | 9.3 | 59.0 | 12.4 |
| −6 2 3 | 1.8109 | 50.35 | 2 | 201.7 | 4.1 | 55.1 | 10.8 |
| 6 0 −2 | 1.8069 | 50.47 | 2 | 212.7 | 4.6 | 53.8 | 10.3 |
| −6 1 4 | 1.8037 | 50.56 | 2 | 198.6 | 4.0 | 48.6 | 8.4 |
| 1 3 −6 | 1.8004 | 50.66 | 2 | 342.6 | 11.8 | 73.2 | 18.9 |
| 1 6 −2 | 1.7998 | 50.68 | 2 | 131.8 | 1.7 | 55.1 | 10.7 |
| 5 −2 1 | 1.7941 | 50.85 | 2 | 260.6 | 6.7 | 53.4 | 10.0 |
| 4 3 −6 | 1.7902 | 50.97 | 2 | 244.9 | 5.9 | 59.8 | 12.5 |
| 6 1 −4 | 1.7888 | 51.01 | 2 | 169.8 | 2.8 | 63.3 | 14.0 |
| −3 2 5 | 1.7839 | 51.17 | 2 | 230.4 | 5.2 | 62.0 | 13.3 |
| 1 1 4 | 1.7779 | 51.35 | 2 | 197.9 | 3.8 | 46.6 | 7.5 |
| 3 0 3 | 1.7429 | 52.46 | 2 | 243.8 | 5.5 | 48.9 | 8.0 |
| 1 −6 4 | 1.7399 | 52.56 | 2 | 159.4 | 2.3 | 48.1 | 7.7 |
| −6 4 1 | 1.6376 | 56.12 | 2 | 136.5 | 1.5 | 51.4 | 7.9 |

### Limits

As a test, six supercells were drawn from the harmonic phonons' own distribution of displacements, with zero-point motion. This is the rms force that the harmonic constants miss in them, as a share of the whole, at the first of 100, 300 and 600 K where it passes 40%. A large share need not shift an element's mean frequency much.

| T (K) | All atoms of ordering F1-1 | H | Sc | Fe | Co | Ga | Cs |
| --- | --- | --- | --- | --- | --- | --- | --- |
| 100 | 42% | 43% | 42% | 32% | 40% | 45% | 45% |

| T (K) | All atoms of ordering F1-2 | H | Sc | Fe | Co | Ga | Cs |
| --- | --- | --- | --- | --- | --- | --- | --- |
| 100 | 40% | 39% | 50% | 43% | 39% | 34% | 41% |
| 300 | 48% | 50% | 47% | 46% | 43% | 47% | 49% |

Texture, absorption, anomalous scattering and diffuse scattering are left out. Each ordering is periodic, so lines that come only from its order would be weaker, broader or absent in a disordered sample. The neutron pattern is the nuclei's alone, with no magnetic lines. In ordering F1-1 42% of the rms force at 100 K isn't harmonic, so its values at that temperature and above are rough. In ordering F1-2 48% of the rms force at 300 K isn't harmonic, so its values at that temperature and above are rough. For Sc in ordering F1-2 50% of the rms force isn't harmonic at 100 K, so that element's motion is rough from there. No separate long-range electric term is added to the phonons, so the splitting of longitudinal from transverse optical modes is missing at Γ and rough near it. Ordinary hydrogen gives neutrons a large incoherent background, and the deuteride's strengths would differ. Fluorescence from Co and Fe would raise the background at this wavelength (copper Kα₁).

The expansion behind the warm cell proved to hang on the size of the strains used to find it, so that cell and its lines' angles are rough.

## Local structure and the atoms' vibrations of polymorph F1

The phonons here are calculated in the learned interatomic potential that was used for the structure search.

Total scattering and X-ray absorption fine structure see distances between atoms, blurred by vibration. Neighbours tend to move together, so the blur is less than their separate motions would give. For two atoms joined by the unit vector d, the mean square relative displacement is σ² = d·U₁·d + d·U₂·d − 2⟨(d·u₁)(d·u₂)⟩, where U is an atom's own mean square displacement and the last term is summed over all the phonons with their phases.

Polymorph F1 is an ensemble of orderings. This covers ordering F1-1 (P1, 48 atoms) and ordering F1-2 (P1, 48 atoms), which stand for 94% and 6% of its weight at 300 K, each for itself and for any uncalculated orderings that are assigned to it.

### Ordering F1-1

The phonons are the learned potential's, from a supercell of 240 atoms and a mesh of 8×6×8 wave vectors. Distances are those of its static structure, with no thermal expansion.

#### Near contacts

Each row is a set of contacts that symmetry makes equal, in the first shell of its two elements. Two elements are listed if their shortest distance is within 1.25 times the larger of their nearest-neighbour distances. A shell ends at the widest gap in their distances that begins within 1.35 times the shortest. σ² is in Å². The last column is the share of the two atoms' separate motion at 300 K that their moving together removes.

| Pair | Length (Å) | In the primitive cell | σ² at 20 K | σ² at 100 K | σ² at 200 K | σ² at 300 K | σ² at 450 K | σ² at 600 K | Correlation |
| --- | --- | --- | --- | --- | --- | --- | --- | --- | --- |
| Sc–H | 2.019 | 1 | 0.0158 | 0.0158 | 0.0160 | 0.0163 | 0.0173 | 0.0190 | 69% |
| Sc–H | 2.020 | 1 | 0.0162 | 0.0163 | 0.0164 | 0.0168 | 0.0179 | 0.0198 | 73% |
| Sc–H | 2.044 | 1 | 0.0169 | 0.0171 | 0.0173 | 0.0178 | 0.0194 | 0.0217 | 71% |
| Sc–H | 2.083 | 1 | 0.0189 | 0.0190 | 0.0193 | 0.0199 | 0.0220 | 0.0250 | 65% |
| Sc–H | 2.086 | 1 | 0.0168 | 0.0169 | 0.0174 | 0.0181 | 0.0200 | 0.0225 | 68% |
| Sc–H | 2.105 | 1 | 0.0186 | 0.0187 | 0.0191 | 0.0198 | 0.0219 | 0.0249 | 63% |
| Sc–H | 2.188 | 1 | 0.0223 | 0.0226 | 0.0237 | 0.0258 | 0.0303 | 0.0359 | 59% |
| Sc–H | 2.262 | 1 | 0.0238 | 0.0242 | 0.0256 | 0.0282 | 0.0338 | 0.0405 | 57% |
| Fe–H | 1.603 | 1 | 0.0108 | 0.0108 | 0.0109 | 0.0109 | 0.0111 | 0.0115 | 79% |
| Fe–H | 1.615 | 1 | 0.0112 | 0.0112 | 0.0113 | 0.0113 | 0.0116 | 0.0121 | 80% |
| Fe–H | 1.634 | 1 | 0.0113 | 0.0114 | 0.0115 | 0.0116 | 0.0119 | 0.0125 | 77% |
| Fe–H | 1.635 | 1 | 0.0118 | 0.0118 | 0.0118 | 0.0119 | 0.0122 | 0.0128 | 81% |
| Fe–H | 1.642 | 1 | 0.0118 | 0.0118 | 0.0118 | 0.0119 | 0.0123 | 0.0129 | 79% |
| Fe–H | 1.646 | 1 | 0.0122 | 0.0122 | 0.0122 | 0.0123 | 0.0126 | 0.0133 | 81% |
| Co–H | 1.544 | 1 | 0.0097 | 0.0097 | 0.0098 | 0.0098 | 0.0100 | 0.0103 | 80% |
| Co–H | 1.552 | 1 | 0.0102 | 0.0103 | 0.0103 | 0.0104 | 0.0105 | 0.0109 | 80% |
| Co–H | 1.554 | 1 | 0.0099 | 0.0099 | 0.0099 | 0.0100 | 0.0101 | 0.0105 | 83% |
| Co–H | 1.561 | 1 | 0.0106 | 0.0106 | 0.0106 | 0.0107 | 0.0109 | 0.0113 | 83% |
| Co–H | 1.561 | 1 | 0.0103 | 0.0103 | 0.0103 | 0.0103 | 0.0105 | 0.0109 | 81% |
| Co–H | 1.590 | 1 | 0.0115 | 0.0115 | 0.0115 | 0.0116 | 0.0118 | 0.0123 | 80% |
| Ga–H | 1.588 | 1 | 0.0094 | 0.0094 | 0.0094 | 0.0094 | 0.0095 | 0.0097 | 89% |
| Ga–H | 1.597 | 1 | 0.0096 | 0.0096 | 0.0096 | 0.0096 | 0.0097 | 0.0100 | 87% |
| Ga–H | 1.599 | 1 | 0.0096 | 0.0096 | 0.0097 | 0.0097 | 0.0098 | 0.0101 | 94% |
| Ga–H | 1.603 | 1 | 0.0098 | 0.0098 | 0.0098 | 0.0098 | 0.0100 | 0.0102 | 90% |
| Cs–H | 2.718 | 1 | 0.0168 | 0.0183 | 0.0213 | 0.0247 | 0.0306 | 0.0371 | 59% |
| Cs–H | 2.781 | 1 | 0.0207 | 0.0222 | 0.0251 | 0.0288 | 0.0355 | 0.0432 | 57% |
| Cs–H | 2.809 | 1 | 0.0222 | 0.0242 | 0.0273 | 0.0312 | 0.0384 | 0.0467 | 65% |
| Cs–H | 2.827 | 1 | 0.0216 | 0.0231 | 0.0257 | 0.0290 | 0.0354 | 0.0428 | 53% |
| Cs–H | 2.835 | 1 | 0.0220 | 0.0236 | 0.0262 | 0.0295 | 0.0359 | 0.0433 | 64% |
| Cs–H | 2.836 | 1 | 0.0229 | 0.0244 | 0.0271 | 0.0307 | 0.0377 | 0.0458 | 55% |
| Cs–H | 2.848 | 1 | 0.0214 | 0.0239 | 0.0280 | 0.0329 | 0.0415 | 0.0511 | 56% |
| Cs–H | 2.852 | 1 | 0.0214 | 0.0231 | 0.0263 | 0.0302 | 0.0374 | 0.0456 | 54% |
| Cs–H | 2.852 | 1 | 0.0216 | 0.0234 | 0.0267 | 0.0310 | 0.0387 | 0.0474 | 56% |
| Cs–H | 2.861 | 1 | 0.0238 | 0.0255 | 0.0292 | 0.0342 | 0.0432 | 0.0534 | 53% |
| Cs–H | 2.877 | 1 | 0.0220 | 0.0235 | 0.0262 | 0.0297 | 0.0363 | 0.0440 | 54% |
| Cs–H | 2.879 | 1 | 0.0227 | 0.0248 | 0.0285 | 0.0331 | 0.0414 | 0.0508 | 53% |
| Cs–H | 2.886 | 1 | 0.0233 | 0.0256 | 0.0299 | 0.0353 | 0.0450 | 0.0556 | 55% |
| Cs–H | 2.891 | 1 | 0.0276 | 0.0290 | 0.0322 | 0.0372 | 0.0469 | 0.0579 | 60% |
| Cs–H | 2.897 | 1 | 0.0230 | 0.0254 | 0.0297 | 0.0350 | 0.0445 | 0.0549 | 50% |
| Cs–H | 2.901 | 1 | 0.0227 | 0.0247 | 0.0283 | 0.0328 | 0.0409 | 0.0501 | 54% |
| Cs–H | 2.904 | 1 | 0.0197 | 0.0228 | 0.0284 | 0.0348 | 0.0455 | 0.0568 | 52% |
| Cs–H | 2.907 | 1 | 0.0228 | 0.0250 | 0.0290 | 0.0341 | 0.0431 | 0.0531 | 52% |
| Cs–H | 2.910 | 1 | 0.0254 | 0.0267 | 0.0291 | 0.0327 | 0.0402 | 0.0489 | 63% |
| Cs–H | 2.915 | 1 | 0.0174 | 0.0225 | 0.0307 | 0.0393 | 0.0529 | 0.0670 | 48% |
| Cs–H | 2.920 | 1 | 0.0264 | 0.0281 | 0.0315 | 0.0365 | 0.0459 | 0.0565 | 48% |
| Cs–H | 2.920 | 1 | 0.0250 | 0.0284 | 0.0338 | 0.0403 | 0.0518 | 0.0646 | 57% |
| Cs–H | 2.950 | 1 | 0.0276 | 0.0298 | 0.0350 | 0.0418 | 0.0541 | 0.0676 | 53% |
| Cs–H | 2.951 | 1 | 0.0262 | 0.0284 | 0.0327 | 0.0383 | 0.0487 | 0.0604 | 55% |
| Cs–H | 2.955 | 1 | 0.0296 | 0.0311 | 0.0345 | 0.0398 | 0.0503 | 0.0623 | 64% |
| Cs–H | 2.956 | 1 | 0.0298 | 0.0322 | 0.0383 | 0.0465 | 0.0610 | 0.0767 | 48% |
| Cs–H | 2.957 | 1 | 0.0262 | 0.0282 | 0.0317 | 0.0364 | 0.0456 | 0.0562 | 56% |
| Cs–H | 2.966 | 1 | 0.0269 | 0.0289 | 0.0324 | 0.0373 | 0.0469 | 0.0578 | 54% |
| Cs–H | 2.968 | 1 | 0.0274 | 0.0288 | 0.0322 | 0.0372 | 0.0469 | 0.0580 | 55% |
| Cs–H | 2.968 | 1 | 0.0272 | 0.0291 | 0.0331 | 0.0387 | 0.0492 | 0.0609 | 58% |
| Cs–H | 2.974 | 1 | 0.0273 | 0.0293 | 0.0328 | 0.0378 | 0.0476 | 0.0587 | 53% |
| Cs–H | 2.978 | 1 | 0.0286 | 0.0314 | 0.0372 | 0.0448 | 0.0584 | 0.0733 | 49% |
| Cs–H | 2.980 | 1 | 0.0267 | 0.0282 | 0.0311 | 0.0354 | 0.0440 | 0.0539 | 53% |
| Cs–H | 2.991 | 1 | 0.0328 | 0.0345 | 0.0386 | 0.0455 | 0.0586 | 0.0733 | 68% |
| Cs–H | 2.997 | 1 | 0.0279 | 0.0299 | 0.0340 | 0.0398 | 0.0507 | 0.0629 | 50% |
| Cs–H | 2.997 | 1 | 0.0281 | 0.0296 | 0.0327 | 0.0375 | 0.0470 | 0.0579 | 48% |
| Cs–H | 3.003 | 1 | 0.0270 | 0.0301 | 0.0352 | 0.0416 | 0.0534 | 0.0665 | 50% |
| Cs–H | 3.018 | 1 | 0.0301 | 0.0332 | 0.0386 | 0.0460 | 0.0596 | 0.0747 | 53% |
| Cs–H | 3.021 | 1 | 0.0281 | 0.0313 | 0.0374 | 0.0452 | 0.0590 | 0.0740 | 46% |
| Cs–H | 3.027 | 1 | 0.0309 | 0.0325 | 0.0360 | 0.0418 | 0.0531 | 0.0660 | 51% |
| Cs–H | 3.027 | 1 | 0.0258 | 0.0293 | 0.0350 | 0.0420 | 0.0543 | 0.0678 | 47% |
| Cs–H | 3.033 | 1 | 0.0281 | 0.0313 | 0.0366 | 0.0435 | 0.0561 | 0.0700 | 50% |
| Cs–H | 3.034 | 1 | 0.0328 | 0.0371 | 0.0450 | 0.0553 | 0.0735 | 0.0932 | 63% |
| Cs–H | 3.035 | 1 | 0.0281 | 0.0324 | 0.0390 | 0.0472 | 0.0617 | 0.0775 | 49% |
| Cs–H | 3.038 | 1 | 0.0290 | 0.0319 | 0.0381 | 0.0461 | 0.0603 | 0.0758 | 45% |
| Cs–H | 3.042 | 1 | 0.0339 | 0.0364 | 0.0417 | 0.0499 | 0.0650 | 0.0818 | 59% |
| Cs–H | 3.046 | 1 | 0.0295 | 0.0335 | 0.0407 | 0.0498 | 0.0658 | 0.0830 | 44% |
| Cs–H | 3.046 | 1 | 0.0295 | 0.0329 | 0.0399 | 0.0488 | 0.0644 | 0.0813 | 42% |
| Cs–H | 3.052 | 1 | 0.0306 | 0.0329 | 0.0371 | 0.0436 | 0.0559 | 0.0697 | 48% |
| Cs–H | 3.056 | 1 | 0.0298 | 0.0333 | 0.0398 | 0.0482 | 0.0631 | 0.0794 | 44% |
| Cs–H | 3.057 | 1 | 0.0175 | 0.0232 | 0.0322 | 0.0418 | 0.0566 | 0.0719 | 40% |
| Cs–H | 3.058 | 1 | 0.0332 | 0.0359 | 0.0418 | 0.0504 | 0.0661 | 0.0833 | 51% |
| Cs–H | 3.061 | 1 | 0.0290 | 0.0330 | 0.0406 | 0.0500 | 0.0662 | 0.0836 | 41% |
| Cs–H | 3.062 | 1 | 0.0329 | 0.0344 | 0.0386 | 0.0454 | 0.0585 | 0.0731 | 51% |
| Cs–H | 3.066 | 1 | 0.0300 | 0.0339 | 0.0413 | 0.0508 | 0.0673 | 0.0851 | 40% |
| Cs–H | 3.074 | 1 | 0.0284 | 0.0322 | 0.0390 | 0.0474 | 0.0622 | 0.0782 | 46% |
| Cs–H | 3.076 | 1 | 0.0303 | 0.0341 | 0.0404 | 0.0487 | 0.0636 | 0.0801 | 45% |
| Cs–H | 3.076 | 1 | 0.0325 | 0.0381 | 0.0489 | 0.0620 | 0.0839 | 0.1071 | 36% |
| Cs–H | 3.076 | 1 | 0.0291 | 0.0317 | 0.0380 | 0.0464 | 0.0609 | 0.0767 | 47% |
| Cs–H | 3.079 | 1 | 0.0313 | 0.0340 | 0.0391 | 0.0465 | 0.0602 | 0.0754 | 46% |
| Cs–H | 3.080 | 1 | 0.0376 | 0.0407 | 0.0483 | 0.0594 | 0.0793 | 0.1008 | 59% |
| Cs–H | 3.083 | 1 | 0.0218 | 0.0289 | 0.0392 | 0.0500 | 0.0673 | 0.0854 | 36% |
| Cs–H | 3.084 | 1 | 0.0399 | 0.0429 | 0.0509 | 0.0629 | 0.0843 | 0.1075 | 59% |
| Cs–H | 3.096 | 1 | 0.0298 | 0.0335 | 0.0405 | 0.0495 | 0.0651 | 0.0822 | 46% |
| Cs–H | 3.100 | 1 | 0.0345 | 0.0389 | 0.0490 | 0.0618 | 0.0835 | 0.1066 | 41% |
| Cs–H | 3.108 | 1 | 0.0310 | 0.0349 | 0.0422 | 0.0517 | 0.0683 | 0.0863 | 41% |
| Cs–H | 3.112 | 1 | 0.0311 | 0.0363 | 0.0464 | 0.0588 | 0.0794 | 0.1013 | 51% |
| Cs–H | 3.115 | 1 | 0.0324 | 0.0360 | 0.0425 | 0.0515 | 0.0677 | 0.0855 | 49% |
| Cs–H | 3.117 | 1 | 0.0285 | 0.0327 | 0.0402 | 0.0493 | 0.0651 | 0.0822 | 41% |
| Cs–H | 3.117 | 1 | 0.0293 | 0.0336 | 0.0409 | 0.0501 | 0.0660 | 0.0832 | 37% |
| Cs–H | 3.120 | 1 | 0.0311 | 0.0347 | 0.0410 | 0.0495 | 0.0647 | 0.0815 | 40% |
| Cs–H | 3.125 | 1 | 0.0382 | 0.0421 | 0.0504 | 0.0623 | 0.0834 | 0.1063 | 46% |
| Cs–H | 3.127 | 1 | 0.0352 | 0.0407 | 0.0523 | 0.0667 | 0.0908 | 0.1163 | 41% |
| Cs–H | 3.137 | 1 | 0.0212 | 0.0366 | 0.0583 | 0.0807 | 0.1149 | 0.1497 | 23% |
| Cs–H | 3.140 | 1 | 0.0290 | 0.0347 | 0.0443 | 0.0556 | 0.0746 | 0.0949 | 37% |
| Cs–H | 3.140 | 1 | 0.0327 | 0.0363 | 0.0436 | 0.0534 | 0.0707 | 0.0895 | 41% |
| Cs–H | 3.143 | 1 | 0.0364 | 0.0405 | 0.0487 | 0.0601 | 0.0803 | 0.1021 | 41% |
| Cs–H | 3.145 | 1 | 0.0325 | 0.0401 | 0.0515 | 0.0652 | 0.0882 | 0.1128 | 45% |
| Cs–H | 3.150 | 1 | 0.0290 | 0.0348 | 0.0443 | 0.0555 | 0.0745 | 0.0947 | 37% |
| Cs–H | 3.159 | 1 | 0.0316 | 0.0357 | 0.0433 | 0.0532 | 0.0705 | 0.0893 | 37% |
| Cs–H | 3.162 | 1 | 0.0346 | 0.0395 | 0.0481 | 0.0595 | 0.0795 | 0.1012 | 45% |
| Cs–H | 3.162 | 1 | 0.0360 | 0.0431 | 0.0548 | 0.0694 | 0.0944 | 0.1209 | 39% |
| Cs–H | 3.165 | 1 | 0.0254 | 0.0298 | 0.0372 | 0.0457 | 0.0601 | 0.0757 | 38% |
| Cs–H | 3.174 | 1 | 0.0307 | 0.0350 | 0.0430 | 0.0530 | 0.0702 | 0.0889 | 35% |
| Cs–H | 3.181 | 1 | 0.0292 | 0.0337 | 0.0416 | 0.0511 | 0.0675 | 0.0853 | 30% |
| Cs–H | 3.186 | 1 | 0.0296 | 0.0357 | 0.0460 | 0.0581 | 0.0783 | 0.0997 | 29% |
| Cs–H | 3.196 | 1 | 0.0304 | 0.0373 | 0.0491 | 0.0626 | 0.0850 | 0.1087 | 34% |
| Cs–H | 3.208 | 1 | 0.0189 | 0.0280 | 0.0416 | 0.0558 | 0.0776 | 0.0999 | 28% |
| Cs–H | 3.216 | 1 | 0.0330 | 0.0385 | 0.0485 | 0.0609 | 0.0820 | 0.1046 | 31% |
| Cs–H | 3.222 | 1 | 0.0368 | 0.0451 | 0.0587 | 0.0752 | 0.1030 | 0.1324 | 43% |
| Cs–H | 3.229 | 1 | 0.0489 | 0.0614 | 0.0909 | 0.1245 | 0.1775 | 0.2321 | 44% |
| Cs–H | 3.231 | 1 | 0.0170 | 0.0294 | 0.0477 | 0.0664 | 0.0947 | 0.1232 | 22% |
| Cs–H | 3.244 | 1 | 0.0430 | 0.0525 | 0.0740 | 0.0992 | 0.1396 | 0.1814 | 34% |
| Cs–H | 3.245 | 1 | 0.0323 | 0.0394 | 0.0517 | 0.0661 | 0.0901 | 0.1154 | 27% |
| Cs–H | 3.247 | 1 | 0.0399 | 0.0475 | 0.0609 | 0.0780 | 0.1070 | 0.1377 | 27% |
| Cs–H | 3.250 | 1 | 0.0439 | 0.0514 | 0.0673 | 0.0876 | 0.1213 | 0.1568 | 23% |
| Cs–H | 3.252 | 1 | 0.0404 | 0.0517 | 0.0698 | 0.0914 | 0.1272 | 0.1646 | 26% |
| Cs–H | 3.261 | 1 | 0.0277 | 0.0417 | 0.0654 | 0.0908 | 0.1299 | 0.1697 | 20% |
| Cs–H | 3.265 | 1 | 0.0455 | 0.0569 | 0.0826 | 0.1121 | 0.1590 | 0.2073 | 35% |
| Cs–H | 3.266 | 1 | 0.0447 | 0.0494 | 0.0613 | 0.0780 | 0.1067 | 0.1373 | 33% |
| Cs–H | 3.276 | 1 | 0.0282 | 0.0348 | 0.0452 | 0.0570 | 0.0766 | 0.0975 | 27% |
| Cs–H | 3.277 | 1 | 0.0386 | 0.0442 | 0.0552 | 0.0697 | 0.0946 | 0.1212 | 24% |
| Cs–H | 3.299 | 1 | 0.0436 | 0.0536 | 0.0755 | 0.1013 | 0.1426 | 0.1854 | 31% |
| Cs–H | 3.310 | 1 | 0.0590 | 0.0942 | 0.1554 | 0.2210 | 0.3222 | 0.4249 | 17% |
| Cs–H | 3.316 | 1 | 0.0423 | 0.0513 | 0.0709 | 0.0941 | 0.1317 | 0.1708 | 33% |
| Cs–H | 3.327 | 1 | 0.0371 | 0.0636 | 0.1067 | 0.1520 | 0.2212 | 0.2911 | 24% |
| Cs–H | 3.336 | 1 | 0.0464 | 0.0577 | 0.0784 | 0.1038 | 0.1455 | 0.1890 | 23% |
| Cs–H | 3.339 | 1 | 0.0385 | 0.0479 | 0.0654 | 0.0860 | 0.1196 | 0.1547 | 26% |
| Cs–H | 3.342 | 1 | 0.0607 | 0.0938 | 0.1543 | 0.2193 | 0.3196 | 0.4214 | 18% |
| Cs–H | 3.392 | 1 | 0.0394 | 0.0522 | 0.0721 | 0.0953 | 0.1332 | 0.1726 | 10% |
| Cs–H | 3.443 | 1 | 0.0261 | 0.0346 | 0.0477 | 0.0618 | 0.0845 | 0.1082 | 21% |
| Cs–H | 3.445 | 1 | 0.0504 | 0.0693 | 0.1057 | 0.1462 | 0.2099 | 0.2751 | 11% |
| Cs–H | 3.450 | 1 | 0.0454 | 0.0581 | 0.0812 | 0.1084 | 0.1526 | 0.1985 | 7% |
| Cs–H | 3.476 | 1 | 0.0383 | 0.0499 | 0.0699 | 0.0927 | 0.1296 | 0.1681 | 16% |
| Cs–H | 3.499 | 1 | 0.0455 | 0.0590 | 0.0814 | 0.1083 | 0.1522 | 0.1980 | 12% |
| Cs–H | 3.544 | 1 | 0.0238 | 0.0343 | 0.0493 | 0.0650 | 0.0895 | 0.1151 | 13% |
| Cs–H | 3.557 | 1 | 0.0369 | 0.0474 | 0.0657 | 0.0869 | 0.1211 | 0.1567 | 19% |
| Cs–H | 3.566 | 1 | 0.0438 | 0.0576 | 0.0800 | 0.1065 | 0.1497 | 0.1946 | 7% |
| Cs–H | 3.575 | 1 | 0.0207 | 0.0330 | 0.0508 | 0.0692 | 0.0975 | 0.1263 | 20% |
| Cs–H | 3.578 | 1 | 0.0373 | 0.0493 | 0.0696 | 0.0926 | 0.1296 | 0.1680 | 11% |
| Cs–H | 3.592 | 1 | 0.0338 | 0.0462 | 0.0655 | 0.0868 | 0.1212 | 0.1569 | 16% |
| Cs–H | 3.593 | 1 | 0.0324 | 0.0397 | 0.0530 | 0.0684 | 0.0936 | 0.1202 | 27% |
| Cs–H | 3.616 | 1 | 0.0536 | 0.0965 | 0.1568 | 0.2215 | 0.3222 | 0.4246 | −24% |

Where a shell is narrow, a measurement sees its thermal σ² and the static variance of its lengths added together. By kind, and split at any gap of over 0.2 Å, these are:

| Pair | Contacts in the primitive cell | Mean length (Å) | Static variance (Å²) | Thermal σ² at 20 K (Å²) | At 300 K | Range of lengths (Å) | Range of σ² at 300 K |
| --- | --- | --- | --- | --- | --- | --- | --- |
| Sc–H | 8 | 2.101 | 0.0063 | 0.0187 | 0.0203 | 2.019 to 2.262 | 0.0163 to 0.0282 |
| Fe–H | 6 | 1.629 | 0.0002 | 0.0115 | 0.0117 | 1.603 to 1.646 | 0.0109 to 0.0123 |
| Co–H | 6 | 1.560 | 0.0002 | 0.0104 | 0.0105 | 1.544 to 1.590 | 0.0098 to 0.0116 |
| Ga–H | 4 | 1.597 | 0.0000 | 0.0096 | 0.0096 | 1.588 to 1.603 | 0.0094 to 0.0098 |
| Cs–H | 123 | 3.119 | 0.0394 | 0.0312 | 0.0615 | 2.718 to 3.616 | 0.0247 to 0.2215 |

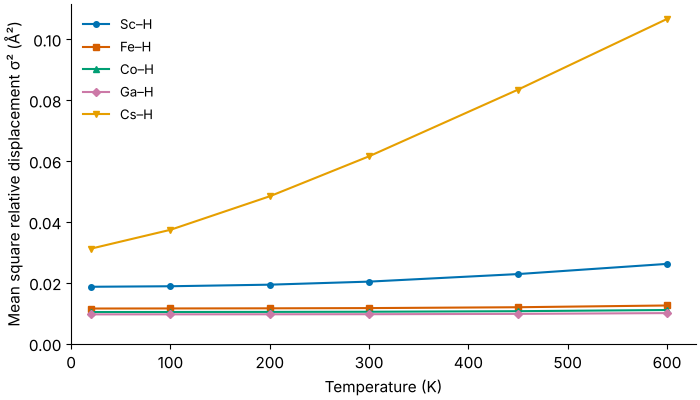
The mean σ² of each kind of near contact in ordering F1-1. A stiff bond has a small value that rises slowly.

#### Pair distribution

Every pair within 13.5 Å adds a Gaussian of variance σ² at its distance. With ρᵢⱼ(r) the pairs of two elements per Å and per atom, each counted from both of its atoms, ρ the atoms per Å³ and w an element's weight, G(r) = Σ wᵢ·wⱼ·ρᵢⱼ(r)/(⟨w⟩²·r) − 4πr·ρ. Here ρ = 1/22.456. For X-rays w is taken as the atomic number. At 300 K, in 1/Å²:

| r (Å) | X-rays |
| --- | --- |
| 1.20 | −0.67 |
| 1.30 | −0.72 |
| 1.40 | −0.76 |
| 1.50 | −0.77 |
| 1.60 | −0.80 |
| 1.70 | −0.90 |
| 1.80 | −0.99 |
| 1.90 | −1.05 |
| 2.00 | −1.10 |
| 2.10 | −1.15 |
| 2.20 | −1.21 |
| 2.30 | −1.28 |
| 2.40 | −1.33 |
| 2.50 | −1.36 |
| 2.60 | −1.34 |
| 2.70 | −1.27 |
| 2.80 | −1.32 |
| 2.90 | −1.35 |
| 3.00 | −1.39 |
| 3.10 | −1.46 |
| 3.20 | −1.55 |
| 3.30 | −1.59 |
| 3.40 | −1.43 |
| 3.50 | −0.81 |
| 3.60 | 0.31 |
| 3.70 | 1.62 |
| 3.80 | 2.82 |
| 3.90 | 3.58 |
| 4.00 | 3.63 |
| 4.10 | 3.12 |
| 4.20 | 2.41 |
| 4.30 | 1.75 |
| 4.40 | 1.22 |
| 4.50 | 0.79 |
| 4.60 | 0.39 |
| 4.70 | 0.02 |
| 4.80 | −0.29 |
| 4.90 | −0.51 |
| 5.00 | −0.62 |
| 5.10 | −0.62 |
| 5.20 | −0.54 |
| 5.30 | −0.45 |
| 5.40 | −0.42 |
| 5.50 | −0.46 |
| 5.60 | −0.54 |
| 5.70 | −0.54 |
| 5.80 | −0.39 |
| 5.90 | −0.16 |
| 6.00 | −0.01 |
| 6.10 | −0.07 |
| 6.20 | −0.34 |
| 6.30 | −0.70 |
| 6.40 | −1.04 |
| 6.50 | −1.26 |
| 6.60 | −1.34 |
| 6.70 | −1.32 |
| 6.80 | −1.24 |
| 6.90 | −1.07 |
| 7.00 | −0.76 |
| 7.10 | −0.30 |
| 7.20 | 0.25 |
| 7.30 | 0.76 |
| 7.40 | 1.13 |
| 7.50 | 1.33 |
| 7.60 | 1.39 |
| 7.70 | 1.38 |
| 7.80 | 1.31 |
| 7.90 | 1.16 |
| 8.00 | 0.94 |

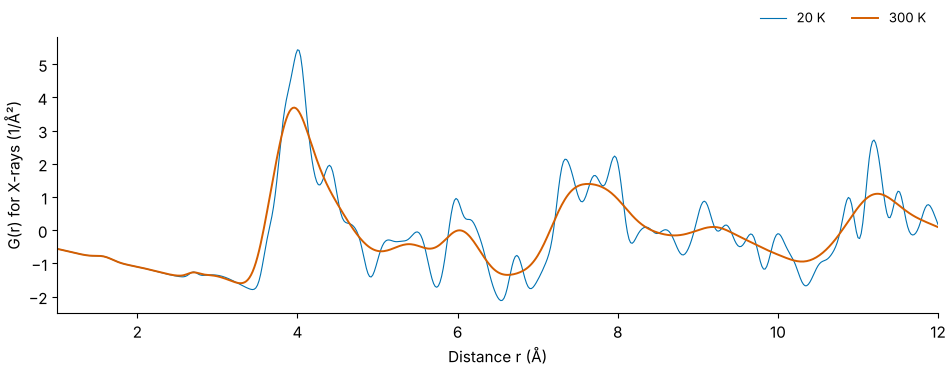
The reduced pair distribution function of ordering F1-1 at 20 and 300 K, weighted for X-rays. The peaks' widths come from harmonic vibration alone, with no instrument's blur.

#### Kinetic energies and isotopes

An atom's kinetic energy K is half of its share of every mode's energy, and its mean force constant is its mass times its mean square angular frequency. K exceeds the classical 3kT/2 by an amount that, when hot, goes as the force constant over the mass, so among one element's sites the stiffest draws the heavy isotopes most. Modes too soft to count elsewhere are given their classical energy here. For a nominal isotope one unit heavier than the element's mean mass m, whether or not it has one, ln β = (K/kT − 3/2)/(m + 1), to first order in the mass. For the first site below at 300 K that is (77.896/25.852 − 1.5)/(1.01 + 1) = 753.56×10⁻³. Between two phases at equilibrium the difference of their 1000 ln β is the vibrational part of the fractionation, per thousand. In the heaviest elements the nucleus's size matters more.

| Element | Atoms | Nearest neighbour (Å) | K at 20 K (meV) | K at 300 K | K at 600 K | Force constant (N/m) | 1000 ln β at 300 K | At 600 K |
| --- | --- | --- | --- | --- | --- | --- | --- | --- |
| H | 1 | 2.083 | 73.790 | 77.896 | 100.484 | 39 | 753.56 | 220.84 |
| H | 1 | 1.634 | 86.647 | 91.300 | 111.704 | 63 | 1011.76 | 328.91 |
| H | 1 | 3.052 | 47.362 | 56.806 | 87.295 | 16 | 347.29 | 93.81 |
| H | 1 | 2.020 | 78.050 | 81.766 | 103.241 | 44 | 828.12 | 247.40 |
| H | 1 | 2.955 | 50.076 | 58.901 | 88.548 | 18 | 387.65 | 105.87 |
| H | 1 | 2.980 | 54.862 | 62.081 | 90.363 | 21 | 448.90 | 123.35 |
| H | 1 | 1.561 | 96.561 | 100.120 | 118.104 | 76 | 1181.68 | 390.55 |
| H | 1 | 2.910 | 48.222 | 57.831 | 87.978 | 17 | 367.03 | 100.38 |
| H | 1 | 1.561 | 97.056 | 100.716 | 118.884 | 79 | 1193.16 | 398.07 |
| H | 1 | 2.044 | 71.819 | 76.749 | 100.034 | 39 | 731.47 | 216.51 |
| H | 1 | 1.544 | 107.082 | 110.449 | 126.452 | 95 | 1380.65 | 470.96 |
| H | 1 | 1.552 | 96.852 | 100.638 | 118.847 | 78 | 1191.65 | 397.71 |
| H | 1 | 1.603 | 91.454 | 97.922 | 117.804 | 78 | 1139.34 | 387.67 |
| H | 1 | 1.590 | 88.198 | 92.363 | 112.164 | 64 | 1032.26 | 333.34 |
| H | 1 | 1.599 | 88.420 | 96.296 | 117.059 | 77 | 1108.01 | 380.48 |
| H | 1 | 1.554 | 102.365 | 105.462 | 122.427 | 86 | 1284.58 | 432.19 |
| H | 1 | 1.588 | 90.042 | 97.760 | 118.400 | 81 | 1136.22 | 393.40 |
| H | 1 | 2.957 | 53.265 | 61.027 | 89.772 | 20 | 428.60 | 117.66 |
| H | 1 | 2.974 | 52.494 | 60.433 | 89.410 | 20 | 417.16 | 114.17 |
| H | 1 | 2.019 | 76.360 | 80.444 | 102.481 | 43 | 802.65 | 240.07 |
| H | 1 | 1.603 | 93.605 | 97.324 | 115.992 | 72 | 1127.81 | 370.22 |
| H | 1 | 1.597 | 89.699 | 96.755 | 117.427 | 78 | 1116.86 | 384.04 |
| H | 1 | 1.642 | 84.668 | 89.555 | 110.238 | 60 | 978.16 | 314.79 |
| H | 1 | 2.809 | 56.719 | 64.294 | 91.906 | 24 | 491.53 | 138.22 |
| H | 1 | 1.646 | 82.898 | 87.721 | 108.762 | 57 | 942.83 | 300.58 |
| H | 1 | 1.635 | 81.937 | 87.440 | 108.953 | 58 | 937.41 | 302.41 |
| H | 1 | 2.105 | 64.973 | 71.332 | 96.527 | 32 | 627.10 | 182.73 |
| H | 1 | 1.615 | 89.146 | 93.349 | 113.069 | 66 | 1051.24 | 342.06 |
| Sc | 1 | 2.019 | 20.253 | 43.663 | 80.239 | 200 | 4.11 | 1.13 |
| Fe | 1 | 1.603 | 17.694 | 44.385 | 81.050 | 349 | 3.82 | 1.19 |
| Co | 1 | 1.544 | 19.515 | 45.329 | 81.683 | 443 | 4.23 | 1.33 |
| Ga | 1 | 1.588 | 10.594 | 42.054 | 79.675 | 276 | 1.79 | 0.58 |
| Cs | 1 | 2.852 | 5.403 | 39.064 | 77.702 | 31 | 0.08 | 0.02 |
| Cs | 1 | 2.809 | 4.708 | 38.986 | 77.663 | 23 | 0.06 | 0.02 |
| Cs | 1 | 2.957 | 5.082 | 39.038 | 77.689 | 28 | 0.08 | 0.02 |
| Cs | 1 | 2.848 | 5.605 | 39.091 | 77.715 | 34 | 0.09 | 0.02 |
| Cs | 1 | 2.877 | 5.985 | 39.155 | 77.748 | 41 | 0.11 | 0.03 |
| Cs | 1 | 2.886 | 4.781 | 38.989 | 77.663 | 23 | 0.06 | 0.02 |
| Cs | 1 | 2.897 | 6.049 | 39.139 | 77.739 | 39 | 0.10 | 0.03 |
| Cs | 1 | 2.879 | 4.635 | 38.972 | 77.655 | 21 | 0.06 | 0.01 |
| Cs | 1 | 2.781 | 5.444 | 39.091 | 77.717 | 34 | 0.09 | 0.02 |
| Cs | 1 | 2.901 | 5.705 | 39.089 | 77.714 | 33 | 0.09 | 0.02 |
| Cs | 1 | 2.827 | 5.555 | 39.089 | 77.714 | 34 | 0.09 | 0.02 |
| Cs | 1 | 2.718 | 5.392 | 39.061 | 77.700 | 31 | 0.08 | 0.02 |
| Cs | 1 | 2.836 | 5.373 | 39.053 | 77.696 | 30 | 0.08 | 0.02 |
| Cs | 1 | 2.904 | 5.584 | 39.083 | 77.711 | 33 | 0.09 | 0.02 |
| Cs | 1 | 2.978 | 5.174 | 39.028 | 77.682 | 27 | 0.07 | 0.02 |
| Cs | 1 | 2.891 | 5.219 | 39.041 | 77.689 | 28 | 0.08 | 0.02 |

### Ordering F1-2

The phonons are the learned potential's, from a supercell of 240 atoms and a mesh of 8×6×8 wave vectors. Distances are those of its static structure, with no thermal expansion.

#### Near contacts

Each row is a set of contacts that symmetry makes equal, in the first shell of its two elements. Two elements are listed if their shortest distance is within 1.25 times the larger of their nearest-neighbour distances. A shell ends at the widest gap in their distances that begins within 1.35 times the shortest. σ² is in Å². The last column is the share of the two atoms' separate motion at 300 K that their moving together removes.

| Pair | Length (Å) | In the primitive cell | σ² at 20 K | σ² at 100 K | σ² at 200 K | σ² at 300 K | σ² at 450 K | σ² at 600 K | Correlation |
| --- | --- | --- | --- | --- | --- | --- | --- | --- | --- |
| Sc–H | 2.018 | 1 | 0.0157 | 0.0158 | 0.0159 | 0.0162 | 0.0173 | 0.0190 | 70% |
| Sc–H | 2.020 | 1 | 0.0163 | 0.0163 | 0.0164 | 0.0168 | 0.0180 | 0.0198 | 73% |
| Sc–H | 2.044 | 1 | 0.0169 | 0.0170 | 0.0173 | 0.0178 | 0.0193 | 0.0216 | 71% |
| Sc–H | 2.083 | 1 | 0.0188 | 0.0189 | 0.0191 | 0.0198 | 0.0218 | 0.0247 | 65% |
| Sc–H | 2.095 | 1 | 0.0207 | 0.0217 | 0.0240 | 0.0272 | 0.0330 | 0.0397 | 57% |
| Sc–H | 2.096 | 1 | 0.0181 | 0.0183 | 0.0186 | 0.0193 | 0.0212 | 0.0240 | 65% |
| Sc–H | 2.139 | 1 | 0.0205 | 0.0207 | 0.0214 | 0.0227 | 0.0260 | 0.0302 | 63% |
| Sc–H | 2.268 | 1 | 0.0321 | 0.0364 | 0.0457 | 0.0573 | 0.0768 | 0.0978 | 34% |
| Fe–H | 1.595 | 1 | 0.0107 | 0.0108 | 0.0109 | 0.0111 | 0.0115 | 0.0121 | 81% |
| Fe–H | 1.597 | 1 | 0.0103 | 0.0103 | 0.0103 | 0.0104 | 0.0106 | 0.0110 | 84% |
| Fe–H | 1.598 | 1 | 0.0102 | 0.0102 | 0.0103 | 0.0103 | 0.0105 | 0.0109 | 82% |
| Fe–H | 1.600 | 1 | 0.0110 | 0.0111 | 0.0111 | 0.0112 | 0.0115 | 0.0121 | 83% |
| Fe–H | 1.600 | 1 | 0.0105 | 0.0106 | 0.0106 | 0.0107 | 0.0109 | 0.0114 | 81% |
| Fe–H | 1.656 | 1 | 0.0122 | 0.0122 | 0.0123 | 0.0123 | 0.0127 | 0.0134 | 79% |
| Co–H | 1.557 | 1 | 0.0104 | 0.0104 | 0.0104 | 0.0105 | 0.0106 | 0.0110 | 79% |
| Co–H | 1.565 | 1 | 0.0107 | 0.0108 | 0.0108 | 0.0108 | 0.0110 | 0.0114 | 80% |
| Co–H | 1.590 | 1 | 0.0110 | 0.0110 | 0.0111 | 0.0112 | 0.0115 | 0.0121 | 77% |
| Co–H | 1.590 | 1 | 0.0115 | 0.0115 | 0.0115 | 0.0116 | 0.0118 | 0.0123 | 81% |
| Co–H | 1.597 | 1 | 0.0117 | 0.0118 | 0.0118 | 0.0118 | 0.0121 | 0.0127 | 81% |
| Co–H | 1.600 | 1 | 0.0115 | 0.0115 | 0.0116 | 0.0117 | 0.0120 | 0.0126 | 78% |
| Ga–H | 1.587 | 1 | 0.0093 | 0.0093 | 0.0094 | 0.0094 | 0.0095 | 0.0097 | 89% |
| Ga–H | 1.598 | 1 | 0.0096 | 0.0096 | 0.0096 | 0.0097 | 0.0098 | 0.0100 | 92% |
| Ga–H | 1.598 | 1 | 0.0096 | 0.0096 | 0.0096 | 0.0096 | 0.0098 | 0.0100 | 86% |
| Ga–H | 1.603 | 1 | 0.0098 | 0.0098 | 0.0098 | 0.0098 | 0.0099 | 0.0102 | 89% |
| Cs–H | 2.768 | 1 | 0.0201 | 0.0215 | 0.0244 | 0.0282 | 0.0349 | 0.0424 | 57% |
| Cs–H | 2.814 | 1 | 0.0236 | 0.0250 | 0.0278 | 0.0317 | 0.0392 | 0.0478 | 57% |
| Cs–H | 2.828 | 1 | 0.0226 | 0.0248 | 0.0282 | 0.0324 | 0.0402 | 0.0491 | 64% |
| Cs–H | 2.833 | 1 | 0.0214 | 0.0237 | 0.0275 | 0.0321 | 0.0403 | 0.0494 | 57% |
| Cs–H | 2.835 | 1 | 0.0212 | 0.0230 | 0.0263 | 0.0306 | 0.0381 | 0.0466 | 57% |
| Cs–H | 2.840 | 1 | 0.0223 | 0.0239 | 0.0264 | 0.0298 | 0.0362 | 0.0438 | 63% |
| Cs–H | 2.841 | 1 | 0.0219 | 0.0235 | 0.0262 | 0.0297 | 0.0364 | 0.0441 | 52% |
| Cs–H | 2.849 | 1 | 0.0239 | 0.0254 | 0.0291 | 0.0343 | 0.0434 | 0.0536 | 58% |
| Cs–H | 2.856 | 1 | 0.0233 | 0.0252 | 0.0285 | 0.0327 | 0.0406 | 0.0497 | 51% |
| Cs–H | 2.864 | 1 | 0.0237 | 0.0258 | 0.0296 | 0.0345 | 0.0435 | 0.0536 | 53% |
| Cs–H | 2.881 | 1 | 0.0221 | 0.0236 | 0.0264 | 0.0299 | 0.0366 | 0.0443 | 53% |
| Cs–H | 2.888 | 1 | 0.0222 | 0.0244 | 0.0284 | 0.0334 | 0.0423 | 0.0520 | 53% |
| Cs–H | 2.891 | 1 | 0.0225 | 0.0245 | 0.0279 | 0.0321 | 0.0399 | 0.0487 | 53% |
| Cs–H | 2.892 | 1 | 0.0276 | 0.0289 | 0.0321 | 0.0372 | 0.0468 | 0.0578 | 61% |
| Cs–H | 2.894 | 1 | 0.0251 | 0.0263 | 0.0285 | 0.0319 | 0.0389 | 0.0472 | 64% |
| Cs–H | 2.896 | 1 | 0.0230 | 0.0253 | 0.0292 | 0.0341 | 0.0430 | 0.0529 | 52% |
| Cs–H | 2.903 | 1 | 0.0223 | 0.0243 | 0.0279 | 0.0324 | 0.0405 | 0.0496 | 52% |
| Cs–H | 2.907 | 1 | 0.0227 | 0.0254 | 0.0303 | 0.0362 | 0.0465 | 0.0577 | 54% |
| Cs–H | 2.908 | 1 | 0.0252 | 0.0266 | 0.0297 | 0.0342 | 0.0428 | 0.0525 | 56% |
| Cs–H | 2.909 | 1 | 0.0164 | 0.0219 | 0.0304 | 0.0393 | 0.0531 | 0.0674 | 47% |
| Cs–H | 2.917 | 1 | 0.0262 | 0.0279 | 0.0313 | 0.0362 | 0.0454 | 0.0560 | 48% |
| Cs–H | 2.929 | 1 | 0.0240 | 0.0264 | 0.0308 | 0.0363 | 0.0462 | 0.0572 | 55% |
| Cs–H | 2.931 | 1 | 0.0251 | 0.0288 | 0.0347 | 0.0417 | 0.0540 | 0.0674 | 55% |
| Cs–H | 2.944 | 1 | 0.0272 | 0.0294 | 0.0345 | 0.0412 | 0.0532 | 0.0664 | 53% |
| Cs–H | 2.947 | 1 | 0.0257 | 0.0277 | 0.0311 | 0.0357 | 0.0447 | 0.0549 | 56% |
| Cs–H | 2.948 | 1 | 0.0293 | 0.0308 | 0.0340 | 0.0391 | 0.0493 | 0.0609 | 65% |
| Cs–H | 2.959 | 1 | 0.0266 | 0.0285 | 0.0318 | 0.0365 | 0.0457 | 0.0562 | 53% |
| Cs–H | 2.967 | 1 | 0.0270 | 0.0290 | 0.0332 | 0.0389 | 0.0495 | 0.0613 | 57% |
| Cs–H | 2.970 | 1 | 0.0219 | 0.0256 | 0.0322 | 0.0398 | 0.0525 | 0.0660 | 48% |
| Cs–H | 2.971 | 1 | 0.0333 | 0.0360 | 0.0430 | 0.0527 | 0.0698 | 0.0884 | 44% |
| Cs–H | 2.975 | 1 | 0.0263 | 0.0280 | 0.0308 | 0.0351 | 0.0437 | 0.0535 | 52% |
| Cs–H | 2.977 | 1 | 0.0273 | 0.0293 | 0.0328 | 0.0378 | 0.0476 | 0.0587 | 52% |
| Cs–H | 2.983 | 1 | 0.0264 | 0.0294 | 0.0341 | 0.0402 | 0.0513 | 0.0638 | 51% |
| Cs–H | 2.983 | 1 | 0.0277 | 0.0292 | 0.0321 | 0.0366 | 0.0456 | 0.0561 | 48% |
| Cs–H | 2.983 | 1 | 0.0271 | 0.0300 | 0.0355 | 0.0427 | 0.0553 | 0.0692 | 47% |
| Cs–H | 2.985 | 1 | 0.0408 | 0.0462 | 0.0592 | 0.0760 | 0.1043 | 0.1343 | 38% |
| Cs–H | 2.997 | 1 | 0.0332 | 0.0348 | 0.0391 | 0.0462 | 0.0596 | 0.0746 | 66% |
| Cs–H | 3.003 | 1 | 0.0281 | 0.0301 | 0.0343 | 0.0401 | 0.0511 | 0.0634 | 50% |
| Cs–H | 3.021 | 1 | 0.0277 | 0.0317 | 0.0380 | 0.0459 | 0.0597 | 0.0749 | 49% |
| Cs–H | 3.023 | 1 | 0.0301 | 0.0333 | 0.0387 | 0.0462 | 0.0599 | 0.0751 | 51% |
| Cs–H | 3.023 | 1 | 0.0280 | 0.0317 | 0.0387 | 0.0474 | 0.0624 | 0.0786 | 45% |
| Cs–H | 3.032 | 1 | 0.0283 | 0.0317 | 0.0385 | 0.0470 | 0.0618 | 0.0779 | 43% |
| Cs–H | 3.035 | 1 | 0.0278 | 0.0309 | 0.0372 | 0.0451 | 0.0589 | 0.0740 | 49% |
| Cs–H | 3.036 | 1 | 0.0263 | 0.0298 | 0.0359 | 0.0432 | 0.0561 | 0.0701 | 47% |
| Cs–H | 3.040 | 1 | 0.0283 | 0.0315 | 0.0369 | 0.0439 | 0.0566 | 0.0707 | 48% |
| Cs–H | 3.042 | 1 | 0.0303 | 0.0325 | 0.0367 | 0.0430 | 0.0550 | 0.0685 | 48% |
| Cs–H | 3.042 | 1 | 0.0327 | 0.0375 | 0.0458 | 0.0566 | 0.0754 | 0.0958 | 61% |
| Cs–H | 3.047 | 1 | 0.0318 | 0.0333 | 0.0369 | 0.0430 | 0.0548 | 0.0683 | 48% |
| Cs–H | 3.056 | 1 | 0.0291 | 0.0324 | 0.0390 | 0.0475 | 0.0624 | 0.0785 | 41% |
| Cs–H | 3.057 | 1 | 0.0327 | 0.0353 | 0.0409 | 0.0492 | 0.0642 | 0.0808 | 51% |
| Cs–H | 3.058 | 1 | 0.0292 | 0.0321 | 0.0382 | 0.0461 | 0.0602 | 0.0757 | 46% |
| Cs–H | 3.061 | 1 | 0.0302 | 0.0337 | 0.0404 | 0.0491 | 0.0645 | 0.0812 | 43% |
| Cs–H | 3.061 | 1 | 0.0348 | 0.0374 | 0.0432 | 0.0520 | 0.0681 | 0.0860 | 57% |
| Cs–H | 3.064 | 1 | 0.0216 | 0.0279 | 0.0373 | 0.0472 | 0.0632 | 0.0800 | 41% |
| Cs–H | 3.065 | 1 | 0.0174 | 0.0241 | 0.0343 | 0.0450 | 0.0615 | 0.0785 | 36% |
| Cs–H | 3.065 | 1 | 0.0276 | 0.0322 | 0.0401 | 0.0495 | 0.0655 | 0.0828 | 43% |
| Cs–H | 3.067 | 1 | 0.0366 | 0.0441 | 0.0586 | 0.0760 | 0.1048 | 0.1350 | 31% |
| Cs–H | 3.068 | 1 | 0.0333 | 0.0349 | 0.0392 | 0.0462 | 0.0597 | 0.0747 | 52% |
| Cs–H | 3.068 | 1 | 0.0285 | 0.0312 | 0.0373 | 0.0455 | 0.0597 | 0.0752 | 45% |
| Cs–H | 3.071 | 1 | 0.0284 | 0.0320 | 0.0385 | 0.0467 | 0.0611 | 0.0768 | 45% |
| Cs–H | 3.076 | 1 | 0.0371 | 0.0405 | 0.0483 | 0.0595 | 0.0794 | 0.1010 | 60% |
| Cs–H | 3.080 | 1 | 0.0278 | 0.0311 | 0.0373 | 0.0452 | 0.0590 | 0.0740 | 43% |
| Cs–H | 3.082 | 1 | 0.0304 | 0.0342 | 0.0406 | 0.0490 | 0.0640 | 0.0806 | 42% |
| Cs–H | 3.087 | 1 | 0.0330 | 0.0361 | 0.0424 | 0.0513 | 0.0673 | 0.0849 | 41% |
| Cs–H | 3.090 | 1 | 0.0399 | 0.0430 | 0.0510 | 0.0631 | 0.0847 | 0.1080 | 58% |
| Cs–H | 3.099 | 1 | 0.0292 | 0.0335 | 0.0416 | 0.0515 | 0.0683 | 0.0865 | 36% |
| Cs–H | 3.101 | 1 | 0.0355 | 0.0411 | 0.0522 | 0.0662 | 0.0899 | 0.1150 | 36% |
| Cs–H | 3.101 | 1 | 0.0303 | 0.0346 | 0.0434 | 0.0544 | 0.0729 | 0.0926 | 55% |
| Cs–H | 3.101 | 1 | 0.0324 | 0.0353 | 0.0408 | 0.0488 | 0.0636 | 0.0800 | 45% |
| Cs–H | 3.102 | 1 | 0.0363 | 0.0399 | 0.0472 | 0.0578 | 0.0768 | 0.0975 | 48% |
| Cs–H | 3.104 | 1 | 0.0319 | 0.0354 | 0.0418 | 0.0505 | 0.0662 | 0.0835 | 51% |
| Cs–H | 3.108 | 1 | 0.0354 | 0.0391 | 0.0466 | 0.0571 | 0.0758 | 0.0962 | 43% |
| Cs–H | 3.113 | 1 | 0.0342 | 0.0391 | 0.0496 | 0.0626 | 0.0847 | 0.1081 | 41% |
| Cs–H | 3.129 | 1 | 0.0296 | 0.0341 | 0.0417 | 0.0512 | 0.0676 | 0.0854 | 35% |
| Cs–H | 3.134 | 1 | 0.0330 | 0.0384 | 0.0476 | 0.0593 | 0.0795 | 0.1011 | 36% |
| Cs–H | 3.145 | 1 | 0.0206 | 0.0329 | 0.0505 | 0.0690 | 0.0974 | 0.1263 | 20% |
| Cs–H | 3.154 | 1 | 0.0324 | 0.0365 | 0.0438 | 0.0534 | 0.0705 | 0.0892 | 36% |
| Cs–H | 3.168 | 1 | 0.0350 | 0.0401 | 0.0489 | 0.0607 | 0.0812 | 0.1034 | 45% |
| Cs–H | 3.168 | 1 | 0.0288 | 0.0332 | 0.0408 | 0.0500 | 0.0659 | 0.0832 | 31% |
| Cs–H | 3.168 | 1 | 0.0324 | 0.0375 | 0.0471 | 0.0590 | 0.0793 | 0.1011 | 35% |
| Cs–H | 3.169 | 1 | 0.0366 | 0.0446 | 0.0574 | 0.0733 | 0.1001 | 0.1286 | 37% |
| Cs–H | 3.169 | 1 | 0.0286 | 0.0347 | 0.0448 | 0.0565 | 0.0760 | 0.0968 | 29% |
| Cs–H | 3.170 | 1 | 0.0335 | 0.0419 | 0.0547 | 0.0697 | 0.0950 | 0.1219 | 39% |
| Cs–H | 3.183 | 1 | 0.0283 | 0.0347 | 0.0449 | 0.0567 | 0.0763 | 0.0971 | 35% |
| Cs–H | 3.191 | 1 | 0.0428 | 0.0481 | 0.0610 | 0.0780 | 0.1070 | 0.1377 | 34% |
| Cs–H | 3.198 | 1 | 0.0316 | 0.0367 | 0.0458 | 0.0570 | 0.0763 | 0.0970 | 31% |
| Cs–H | 3.208 | 1 | 0.0380 | 0.0470 | 0.0616 | 0.0793 | 0.1091 | 0.1406 | 31% |
| Cs–H | 3.218 | 1 | 0.0407 | 0.0477 | 0.0648 | 0.0855 | 0.1192 | 0.1542 | 34% |
| Cs–H | 3.218 | 1 | 0.0307 | 0.0376 | 0.0494 | 0.0631 | 0.0857 | 0.1097 | 29% |
| Cs–H | 3.229 | 1 | 0.0463 | 0.0577 | 0.0838 | 0.1139 | 0.1617 | 0.2110 | 45% |
| Cs–H | 3.230 | 1 | 0.0374 | 0.0456 | 0.0590 | 0.0756 | 0.1035 | 0.1331 | 39% |
| Cs–H | 3.231 | 1 | 0.0330 | 0.0413 | 0.0560 | 0.0729 | 0.1004 | 0.1293 | 25% |
| Cs–H | 3.231 | 1 | 0.0417 | 0.0502 | 0.0702 | 0.0937 | 0.1316 | 0.1709 | 39% |
| Cs–H | 3.232 | 1 | 0.0267 | 0.0392 | 0.0605 | 0.0834 | 0.1187 | 0.1548 | 22% |
| Cs–H | 3.245 | 1 | 0.0168 | 0.0290 | 0.0470 | 0.0653 | 0.0930 | 0.1209 | 22% |
| Cs–H | 3.247 | 1 | 0.0392 | 0.0466 | 0.0596 | 0.0761 | 0.1042 | 0.1340 | 24% |
| Cs–H | 3.266 | 1 | 0.0447 | 0.0489 | 0.0603 | 0.0765 | 0.1045 | 0.1344 | 34% |
| Cs–H | 3.267 | 1 | 0.0287 | 0.0354 | 0.0462 | 0.0585 | 0.0789 | 0.1006 | 24% |
| Cs–H | 3.269 | 1 | 0.0353 | 0.0454 | 0.0622 | 0.0816 | 0.1131 | 0.1460 | 20% |
| Cs–H | 3.274 | 1 | 0.0307 | 0.0372 | 0.0482 | 0.0611 | 0.0827 | 0.1055 | 30% |
| Cs–H | 3.281 | 1 | 0.0192 | 0.0308 | 0.0477 | 0.0651 | 0.0917 | 0.1187 | 19% |
| Cs–H | 3.285 | 1 | 0.0391 | 0.0450 | 0.0566 | 0.0717 | 0.0976 | 0.1252 | 21% |
| Cs–H | 3.288 | 1 | 0.0362 | 0.0443 | 0.0593 | 0.0771 | 0.1063 | 0.1370 | 28% |
| Cs–H | 3.302 | 1 | 0.0523 | 0.0703 | 0.1081 | 0.1500 | 0.2158 | 0.2830 | 28% |
| Cs–H | 3.305 | 1 | 0.0416 | 0.0504 | 0.0691 | 0.0914 | 0.1277 | 0.1655 | 34% |
| Cs–H | 3.306 | 1 | 0.0433 | 0.0529 | 0.0741 | 0.0991 | 0.1394 | 0.1811 | 26% |
| Cs–H | 3.318 | 1 | 0.0499 | 0.0668 | 0.1013 | 0.1399 | 0.2006 | 0.2628 | 15% |
| Cs–H | 3.351 | 1 | 0.0348 | 0.0557 | 0.0911 | 0.1286 | 0.1861 | 0.2444 | 21% |
| Cs–H | 3.363 | 1 | 0.0476 | 0.0602 | 0.0827 | 0.1102 | 0.1551 | 0.2018 | 12% |
| Cs–H | 3.377 | 1 | 0.0391 | 0.0511 | 0.0700 | 0.0921 | 0.1283 | 0.1662 | 13% |
| Cs–H | 3.415 | 1 | 0.0365 | 0.0470 | 0.0649 | 0.0855 | 0.1189 | 0.1537 | 15% |
| Cs–H | 3.465 | 1 | 0.0494 | 0.0680 | 0.1032 | 0.1425 | 0.2042 | 0.2676 | 9% |
| Cs–H | 3.471 | 1 | 0.0235 | 0.0335 | 0.0477 | 0.0626 | 0.0861 | 0.1104 | 14% |
| Cs–H | 3.491 | 1 | 0.0249 | 0.0345 | 0.0488 | 0.0639 | 0.0877 | 0.1126 | 16% |
| Cs–H | 3.493 | 1 | 0.0459 | 0.0592 | 0.0817 | 0.1086 | 0.1528 | 0.1987 | 11% |
| Cs–H | 3.503 | 1 | 0.0365 | 0.0475 | 0.0662 | 0.0875 | 0.1219 | 0.1578 | 12% |
| Cs–H | 3.542 | 1 | 0.0334 | 0.0454 | 0.0641 | 0.0849 | 0.1183 | 0.1530 | 17% |
| Cs–H | 3.567 | 1 | 0.0460 | 0.0611 | 0.0872 | 0.1174 | 0.1661 | 0.2166 | 1% |
| Cs–H | 3.571 | 1 | 0.0441 | 0.0586 | 0.0820 | 0.1095 | 0.1542 | 0.2007 | 5% |
| Cs–H | 3.622 | 1 | 0.0189 | 0.0310 | 0.0484 | 0.0662 | 0.0934 | 0.1210 | 20% |
| Cs–H | 3.642 | 1 | 0.0358 | 0.0448 | 0.0605 | 0.0788 | 0.1090 | 0.1406 | 20% |
| Cs–H | 3.678 | 1 | 0.0537 | 0.0833 | 0.1346 | 0.1900 | 0.2759 | 0.3632 | 3% |

Where a shell is narrow, a measurement sees its thermal σ² and the static variance of its lengths added together. By kind, and split at any gap of over 0.2 Å, these are:

| Pair | Contacts in the primitive cell | Mean length (Å) | Static variance (Å²) | Thermal σ² at 20 K (Å²) | At 300 K | Range of lengths (Å) | Range of σ² at 300 K |
| --- | --- | --- | --- | --- | --- | --- | --- |
| Sc–H | 8 | 2.095 | 0.0058 | 0.0199 | 0.0246 | 2.018 to 2.268 | 0.0162 to 0.0573 |
| Fe–H | 6 | 1.608 | 0.0005 | 0.0108 | 0.0110 | 1.595 to 1.656 | 0.0103 to 0.0123 |
| Co–H | 6 | 1.583 | 0.0003 | 0.0111 | 0.0113 | 1.557 to 1.600 | 0.0105 to 0.0118 |
| Ga–H | 4 | 1.597 | 0.0000 | 0.0096 | 0.0096 | 1.587 to 1.603 | 0.0094 to 0.0098 |
| Cs–H | 122 | 3.116 | 0.0386 | 0.0310 | 0.0598 | 2.768 to 3.678 | 0.0282 to 0.1900 |

#### Pair distribution

Every pair within 13.5 Å adds a Gaussian of variance σ² at its distance. With ρᵢⱼ(r) the pairs of two elements per Å and per atom, each counted from both of its atoms, ρ the atoms per Å³ and w an element's weight, G(r) = Σ wᵢ·wⱼ·ρᵢⱼ(r)/(⟨w⟩²·r) − 4πr·ρ. Here ρ = 1/22.441. For X-rays w is taken as the atomic number. At 300 K, in 1/Å²:

| r (Å) | X-rays |
| --- | --- |
| 1.20 | −0.67 |
| 1.30 | −0.73 |
| 1.40 | −0.76 |
| 1.50 | −0.77 |
| 1.60 | −0.80 |
| 1.70 | −0.90 |
| 1.80 | −0.99 |
| 1.90 | −1.05 |
| 2.00 | −1.10 |
| 2.10 | −1.16 |
| 2.20 | −1.22 |
| 2.30 | −1.28 |
| 2.40 | −1.33 |
| 2.50 | −1.37 |
| 2.60 | −1.37 |
| 2.70 | −1.30 |
| 2.80 | −1.28 |
| 2.90 | −1.34 |
| 3.00 | −1.39 |
| 3.10 | −1.46 |
| 3.20 | −1.55 |
| 3.30 | −1.59 |
| 3.40 | −1.43 |
| 3.50 | −0.79 |
| 3.60 | 0.37 |
| 3.70 | 1.74 |
| 3.80 | 2.93 |
| 3.90 | 3.64 |
| 4.00 | 3.63 |
| 4.10 | 3.05 |
| 4.20 | 2.27 |
| 4.30 | 1.59 |
| 4.40 | 1.09 |
| 4.50 | 0.71 |
| 4.60 | 0.39 |
| 4.70 | 0.08 |
| 4.80 | −0.19 |
| 4.90 | −0.40 |
| 5.00 | −0.52 |
| 5.10 | −0.56 |
| 5.20 | −0.53 |
| 5.30 | −0.49 |
| 5.40 | −0.46 |
| 5.50 | −0.48 |
| 5.60 | −0.53 |
| 5.70 | −0.52 |
| 5.80 | −0.41 |
| 5.90 | −0.23 |
| 6.00 | −0.12 |
| 6.10 | −0.19 |
| 6.20 | −0.41 |
| 6.30 | −0.71 |
| 6.40 | −1.00 |
| 6.50 | −1.20 |
| 6.60 | −1.28 |
| 6.70 | −1.27 |
| 6.80 | −1.19 |
| 6.90 | −1.01 |
| 7.00 | −0.70 |
| 7.10 | −0.25 |
| 7.20 | 0.29 |
| 7.30 | 0.78 |
| 7.40 | 1.13 |
| 7.50 | 1.30 |
| 7.60 | 1.33 |
| 7.70 | 1.30 |
| 7.80 | 1.23 |
| 7.90 | 1.11 |
| 8.00 | 0.92 |

#### Kinetic energies and isotopes

An atom's kinetic energy K is half of its share of every mode's energy, and its mean force constant is its mass times its mean square angular frequency. K exceeds the classical 3kT/2 by an amount that, when hot, goes as the force constant over the mass, so among one element's sites the stiffest draws the heavy isotopes most. Modes too soft to count elsewhere are given their classical energy here. For a nominal isotope one unit heavier than the element's mean mass m, whether or not it has one, ln β = (K/kT − 3/2)/(m + 1), to first order in the mass. For the first site below at 300 K that is (77.623/25.852 − 1.5)/(1.01 + 1) = 748.31×10⁻³. Between two phases at equilibrium the difference of their 1000 ln β is the vibrational part of the fractionation, per thousand. In the heaviest elements the nucleus's size matters more.

| Element | Atoms | Nearest neighbour (Å) | K at 20 K (meV) | K at 300 K | K at 600 K | Force constant (N/m) | 1000 ln β at 300 K | At 600 K |
| --- | --- | --- | --- | --- | --- | --- | --- | --- |
| H | 1 | 2.083 | 73.418 | 77.623 | 100.318 | 39 | 748.31 | 219.24 |
| H | 1 | 1.590 | 89.933 | 94.233 | 113.863 | 68 | 1068.28 | 349.71 |
| H | 1 | 3.042 | 47.283 | 56.781 | 87.286 | 16 | 346.80 | 93.72 |
| H | 1 | 2.020 | 78.108 | 81.802 | 103.258 | 44 | 828.80 | 247.56 |
| H | 1 | 2.948 | 50.294 | 59.074 | 88.653 | 18 | 390.97 | 106.89 |
| H | 1 | 2.975 | 54.710 | 62.006 | 90.328 | 21 | 447.46 | 123.02 |
| H | 1 | 1.600 | 91.401 | 95.594 | 114.811 | 70 | 1094.50 | 358.83 |
| H | 1 | 2.894 | 48.141 | 57.821 | 87.982 | 17 | 366.84 | 100.43 |
| H | 1 | 1.600 | 89.387 | 94.582 | 114.759 | 71 | 1074.99 | 358.34 |
| H | 1 | 2.044 | 71.748 | 76.714 | 100.022 | 39 | 730.79 | 216.39 |
| H | 1 | 1.598 | 97.276 | 101.895 | 120.041 | 81 | 1215.87 | 409.21 |
| H | 1 | 1.595 | 90.777 | 95.465 | 115.171 | 71 | 1092.00 | 362.31 |
| H | 1 | 1.603 | 92.255 | 98.365 | 118.075 | 78 | 1147.87 | 390.27 |
| H | 1 | 1.656 | 79.305 | 84.835 | 106.920 | 54 | 887.22 | 282.83 |
| H | 1 | 1.598 | 88.973 | 96.587 | 117.261 | 78 | 1113.63 | 382.43 |
| H | 1 | 1.597 | 100.708 | 103.756 | 120.794 | 82 | 1251.72 | 416.47 |
| H | 1 | 1.587 | 90.814 | 98.226 | 118.727 | 81 | 1145.19 | 396.56 |
| H | 1 | 2.947 | 53.518 | 61.227 | 89.897 | 20 | 432.46 | 118.87 |
| H | 1 | 2.977 | 52.472 | 60.356 | 89.353 | 20 | 415.68 | 113.63 |
| H | 1 | 2.018 | 75.980 | 80.156 | 102.307 | 43 | 797.09 | 238.40 |
| H | 1 | 1.557 | 97.525 | 100.896 | 118.721 | 78 | 1196.63 | 396.50 |
| H | 1 | 1.598 | 89.712 | 96.693 | 117.371 | 78 | 1115.67 | 383.49 |
| H | 1 | 1.600 | 87.290 | 91.804 | 111.867 | 63 | 1021.48 | 330.48 |
| H | 1 | 2.828 | 56.679 | 64.204 | 91.832 | 24 | 489.81 | 137.51 |
| H | 1 | 1.597 | 87.468 | 91.632 | 111.514 | 62 | 1018.16 | 327.08 |
| H | 1 | 1.590 | 86.256 | 91.027 | 111.411 | 63 | 1006.51 | 326.09 |
| H | 1 | 2.096 | 65.726 | 72.050 | 97.026 | 33 | 640.94 | 187.54 |
| H | 1 | 1.565 | 94.317 | 97.997 | 116.488 | 73 | 1140.78 | 374.99 |
| Sc | 1 | 2.018 | 19.947 | 43.612 | 80.216 | 198 | 4.07 | 1.12 |
| Fe | 1 | 1.595 | 18.625 | 44.944 | 81.443 | 394 | 4.20 | 1.32 |
| Co | 1 | 1.557 | 17.974 | 44.599 | 81.190 | 384 | 3.76 | 1.17 |
| Ga | 1 | 1.587 | 10.728 | 42.059 | 79.678 | 276 | 1.79 | 0.58 |
| Cs | 1 | 2.903 | 5.391 | 39.065 | 77.702 | 31 | 0.08 | 0.02 |
| Cs | 1 | 2.828 | 4.685 | 38.983 | 77.661 | 22 | 0.06 | 0.02 |
| Cs | 1 | 2.947 | 5.068 | 39.037 | 77.688 | 28 | 0.07 | 0.02 |
| Cs | 1 | 2.833 | 5.633 | 39.097 | 77.718 | 34 | 0.09 | 0.02 |
| Cs | 1 | 2.881 | 6.001 | 39.157 | 77.749 | 41 | 0.11 | 0.03 |
| Cs | 1 | 2.907 | 4.786 | 38.986 | 77.661 | 22 | 0.06 | 0.02 |
| Cs | 1 | 2.864 | 6.111 | 39.151 | 77.745 | 40 | 0.11 | 0.03 |
| Cs | 1 | 2.896 | 4.669 | 38.973 | 77.655 | 21 | 0.06 | 0.01 |
| Cs | 1 | 2.814 | 5.345 | 39.085 | 77.714 | 34 | 0.09 | 0.02 |
| Cs | 1 | 2.888 | 5.696 | 39.089 | 77.714 | 33 | 0.09 | 0.02 |
| Cs | 1 | 2.841 | 5.587 | 39.091 | 77.715 | 34 | 0.09 | 0.02 |
| Cs | 1 | 2.768 | 5.419 | 39.066 | 77.703 | 31 | 0.08 | 0.02 |
| Cs | 1 | 2.849 | 5.310 | 39.051 | 77.695 | 29 | 0.08 | 0.02 |
| Cs | 1 | 2.929 | 5.592 | 39.083 | 77.711 | 33 | 0.09 | 0.02 |
| Cs | 1 | 2.983 | 5.186 | 39.028 | 77.682 | 27 | 0.07 | 0.02 |
| Cs | 1 | 2.892 | 5.224 | 39.043 | 77.690 | 28 | 0.08 | 0.02 |

### Limits

As a test, six supercells were drawn from the harmonic phonons' own distribution of displacements, with zero-point motion. This is the rms force that the harmonic constants miss in them, as a share of the whole, at the first of 100, 300 and 600 K where it passes 40%. A large share need not shift an element's mean frequency much.

| T (K) | All atoms of ordering F1-1 | H | Sc | Fe | Co | Ga | Cs |
| --- | --- | --- | --- | --- | --- | --- | --- |
| 100 | 42% | 43% | 42% | 32% | 40% | 45% | 45% |

| T (K) | All atoms of ordering F1-2 | H | Sc | Fe | Co | Ga | Cs |
| --- | --- | --- | --- | --- | --- | --- | --- |
| 100 | 40% | 39% | 50% | 43% | 39% | 34% | 41% |
| 300 | 48% | 50% | 47% | 46% | 43% | 47% | 49% |

The motion is harmonic, so the peaks are symmetric. These values have no error bar of their own. The potential has no spins, so magnetic order, its heat capacity and its coupling to the lattice are left out. In ordering F1-1 42% of the rms force at 100 K isn't harmonic, so its values at that temperature and above are rough. In ordering F1-2 48% of the rms force at 300 K isn't harmonic, so its values at that temperature and above are rough. For Sc in ordering F1-2 50% of the rms force isn't harmonic at 100 K, so that element's motion is rough from there. No separate long-range electric term is added to the phonons, so the splitting of longitudinal from transverse optical modes is missing at Γ and rough near it. The Cs–H shell has no clear end, as the next distance after 3.616 Å is 3.691 Å. No G(r) is given for neutrons, since the mean scattering length that divides it is near zero or isn't tabulated. Hydrogen's ln β is rough, since it is first order in a mass that doubles.

## Optical properties of Cs16ScGaFeCoH28 in polymorph F1

Values are for ordering F1-1 (P1) alone. It stands for 94% of this polymorph's weight at 300 K, which includes any orderings that have no DFT of their own.

#### Set-up

The cell has 48 atoms, and these vectors in Å, which fix the axes x, y and z and all fractional coordinates: a₁ = (10.9020, 0.0192, 0.0082); a₂ = (-1.5139, 11.0419, -0.0258); a₃ = (-5.2221, -4.5140, 8.9820). The ground state is that of r²SCAN+rVV10 in VASP, at 600 eV on a 2×2×2 mesh, with 229 valence electrons. A Hubbard U − J of 1.5 eV on the d shell of Fe is added, as calculated in VASP for this composition, chosen within the range tried to match HSE06's moment, and the structure is kept as it was relaxed, without a U and with the relaxation's own spins. The spins are parallel, as in the relaxation, which need not be the lowest order.

```
       N       E                     dE             d eps       ncg     rms          rms(c)
DAV:   1     0.260404373333E+04    0.26040E+04   -0.93359E+04  7260   0.148E+03
DAV:   2    -0.163609531094E+03   -0.27677E+04   -0.26112E+04  9585   0.625E+02
DAV:   3    -0.638431743173E+03   -0.47482E+03   -0.46983E+03 10380   0.245E+02
DAV:   4    -0.667656656740E+03   -0.29225E+02   -0.29079E+02  9060   0.623E+01
DAV:   5    -0.669328958865E+03   -0.16723E+01   -0.16666E+01  9435   0.200E+01
DAV:   6    -0.669455851456E+03   -0.12689E+00   -0.12642E+00  7950   0.456E+00    0.456E+01
DAV:   7    -0.596916595479E+03    0.72539E+02   -0.11516E+02  9435   0.112E+02    0.283E+01
DAV:   8    -0.590298372258E+03    0.66182E+01   -0.16642E+01  9840   0.631E+01    0.233E+01
DAV:   9    -0.581756916850E+03    0.85415E+01   -0.40176E+01  8715   0.258E+01    0.153E+01
DAV:  10    -0.581571300244E+03    0.18562E+00   -0.87648E+00  9360   0.190E+01    0.106E+01
DAV:  11    -0.581539736676E+03    0.31564E-01   -0.12741E+00  9660   0.637E+00    0.634E+00
DAV:  12    -0.581618698940E+03   -0.78962E-01   -0.66742E-01  9375   0.556E+00    0.263E+00
DAV:  13    -0.581611881233E+03    0.68177E-02   -0.24018E-01  9255   0.527E+00    0.170E+00
DAV:  14    -0.581591693528E+03    0.20188E-01   -0.11092E-01  9675   0.185E+00    0.731E-01
DAV:  15    -0.581592479649E+03   -0.78612E-03   -0.39980E-02  9165   0.119E+00    0.740E-01
DAV:  16    -0.581592355566E+03    0.12408E-03   -0.81121E-03  9330   0.393E-01    0.567E-01
DAV:  17    -0.581591526270E+03    0.82930E-03   -0.11907E-02  8430   0.570E-01    0.226E-01
DAV:  18    -0.581591599709E+03   -0.73439E-04   -0.18206E-03  9105   0.202E-01    0.162E-01
DAV:  19    -0.581591957392E+03   -0.35768E-03   -0.12381E-03  8415   0.192E-01    0.112E-01
DAV:  20    -0.581592450208E+03   -0.49282E-03   -0.19662E-03  8670   0.225E-01    0.912E-02
DAV:  21    -0.581592730370E+03   -0.28016E-03   -0.63736E-04  6990   0.130E-01    0.787E-02
DAV:  22    -0.581593251810E+03   -0.52144E-03   -0.26889E-03  7200   0.271E-01    0.677E-02
DAV:  23    -0.581593604206E+03   -0.35240E-03   -0.18665E-03  7305   0.230E-01    0.622E-02
DAV:  24    -0.581593954591E+03   -0.35039E-03   -0.32739E-03  7620   0.292E-01    0.530E-02
DAV:  25    -0.581594209911E+03   -0.25532E-03   -0.51769E-03  7650   0.362E-01    0.463E-02
DAV:  26    -0.581594333515E+03   -0.12360E-03   -0.12160E-03  7695   0.181E-01    0.347E-02
DAV:  27    -0.581594367444E+03   -0.33929E-04   -0.71841E-04  7320   0.157E-01    0.214E-02
DAV:  28    -0.581594387323E+03   -0.19879E-04   -0.52384E-05  6855   0.391E-02    0.167E-02
DAV:  29    -0.581594393327E+03   -0.60039E-05   -0.81092E-06  5070   0.337E-02
   1 F= -.58159439E+03 E0= -.58159439E+03  d E =-.132406E-28  mag=     1.0000
```

Its density was then held while many empty bands were found on other meshes. ε₂ is the sum of the squared dipoles of all the vertical transitions at each energy, integrated by tetrahedra, and ε₁ follows from it by the Kramers–Kronig relation. This treats electrons and holes as independent, so it has no excitons, no local fields and no transitions that need a phonon. These are the optical run's main settings.

```
ENCUT = 600
NBANDS = 416
ISMEAR = -5
SIGMA = 0.03
ISPIN = 2
LDAU = True
LDAUL = -1 -1 2 -1 -1 -1
LDAUU = 0.0 0.0 1.5 0.0 0.0 0.0
METAGGA = R2SCAN
LUSE_VDW = True
BPARAM = 11.95
CPARAM = 0.0093
ICHARG = 11
LOPTICS = True
OMEGAMAX = 120
NEDOS = 12001
CSHIFT = 1e-06
```

#### Convergence

On the 2×2×2 mesh VASP's real part begins with the static tensor:

```
  frequency dependent      REAL DIELECTRIC FUNCTION (independent particle, no local field effects) density-density
     E(ev)        X           Y           Z          XY          YZ          ZX
    0.000000    3.319168    3.336276    3.358996    0.006942    0.001596    0.002780
```

On the 3×2×3 mesh VASP's real part begins with the static tensor:

```
  frequency dependent      REAL DIELECTRIC FUNCTION (independent particle, no local field effects) density-density
     E(ev)        X           Y           Z          XY          YZ          ZX
    0.000000    3.324452    3.343988    3.364185    0.007286    0.001553    0.003115
```

| Mesh | Distinct points | Bands | Complete to (eV) | Least direct gap (eV) | ε₁(0) along x | Along y | Along z | Mean |
| --- | --- | --- | --- | --- | --- | --- | --- | --- |
| 2×2×2 | 8 | 420 | 17.51 | 1.556 | 3.319 | 3.336 | 3.359 | 3.338 |
| 3×2×3 | 10 | 420 | 17.56 | 1.590 | 3.325 | 3.344 | 3.364 | 3.344 |

A run is complete up to its top band's lowest level, measured from the valence top. VASP rounds the number of bands up to suit its processors, so two meshes can have unlike numbers. The finer mesh is the one used from here on. As a check, the static limit was also summed directly from the dipoles at the mesh's points, as ε = 1 + (8π e²/V) Σ w r²/ΔE, where r² is the squared dipole as a mean over x, y and z, with e² = 14.400 eV Å, V = 1080.77 Å³ and w each point's weight with its spins. That gives 3.338, against 3.344 from VASP. Up to 15 eV, where both runs are complete, this sum is 3.048 on the coarser mesh and 3.048 on the finer. The table shows how this sum and the oscillator strengths build up with the transitions' energy.

| Up to (eV) | ε₁(0) so far | Electrons' worth of strength |
| --- | --- | --- |
| 2 | 1.002 | 0.00 |
| 3 | 1.019 | 0.10 |
| 4 | 1.210 | 2.07 |
| 5 | 1.570 | 7.82 |
| 6 | 1.859 | 14.63 |
| 7 | 2.099 | 22.61 |
| 8 | 2.285 | 30.75 |
| 9 | 2.414 | 38.00 |
| 10 | 2.500 | 44.04 |
| 12 | 2.673 | 60.89 |
| 14 | 2.949 | 97.57 |
| 16 | 3.126 | 128.45 |
| 18 | 3.239 | 153.79 |
| 20 | 3.287 | 167.20 |
| 22 | 3.310 | 174.82 |
| 24 | 3.321 | 179.70 |
| 26 | 3.329 | 183.37 |
| 28 | 3.332 | 184.91 |
| 30 | 3.332 | 184.99 |
| all | 3.338 | 191.92 |

A complete set of bands would give about the cell's 229 electrons, so 37 are missing, all in transitions above 17.56 eV. One electron's strength at the energy ΔE adds (4π e² ħ²/mV)/ΔE² = 1.28 eV²/ΔE² to the static permittivity. So the permittivity here is too low, by at most 37 × 1.28/17.56² = 0.15, and by less as far as those transitions lie higher.

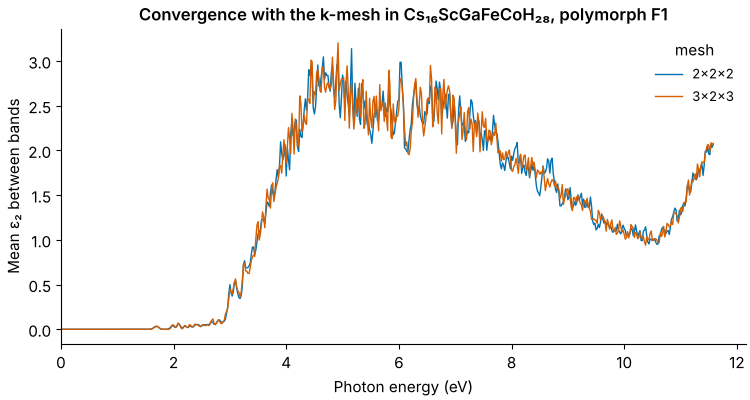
The mean ε₂ of transitions between bands on each k-mesh, as calculated, with no shift and no further smoothing.

#### The gap

The band edges were sought on the finer mesh and in a further run at the held density, at Γ and at the points where the band edges lay without a U. These are VASP's levels in eV round the gap, where the edges and the least direct gap lie.

```
 spin component 2
 k-point     2 :       0.3333    0.3333    0.3333
  band No.  band energies     occupation
    113       2.2391      1.00000
    114       2.2706      1.00000
    115       3.8966      0.00000
    116       4.2679      0.00000
 spin component 1
 k-point     1 :      -0.3333    0.0000    0.3333
  band No.  band energies     occupation
    114       1.5301      1.00000
    115       1.5470      1.00000
    116       3.8595      0.00000
    117       4.1805      0.00000
 spin component 2
 k-point     1 :      -0.3333    0.0000    0.3333
  band No.  band energies     occupation
    113       2.2369      1.00000
    114       2.2703      1.00000
    115       3.8605      0.00000
    116       4.2156      0.00000
```

So r²SCAN+rVV10+U has the valence top at (0.333, 0.333, 0.333), spin 2 and the conduction bottom at (-0.333, 0, 0.333), spin 1, and its gap is 3.8595 − 2.2706 = 1.589 eV. The least direct gap is 1.590 eV, at (-0.333, 0, 0.333), spin 2.

A semilocal functional tends to make gaps too narrow, so the levels were calculated again in the hybrid HSE06, with no U. A gap needs fewer k-points than a spectrum does. It was run at 500 eV on a 2×2×2 mesh, with the points where the band edges lay without a U added at no weight where the mesh lacks them. r²SCAN+U was run first with the same settings and no rVV10, to give the starting orbitals and a gap to compare with.

```
 spin component 1
 k-point     1 :       0.0000    0.0000    0.0000
  band No.  band energies     occupation
    114       1.5660      1.00000
    115       1.5759      1.00000
    116       4.0871      0.00000
    117       4.2792      0.00000
 k-point     2 :       0.5000    0.0000    0.0000
  band No.  band energies     occupation
    114       1.5620      1.00000
    115       1.5790      1.00000
    116       4.1565      0.00000
    117       4.2013      0.00000
 k-point     3 :       0.0000    0.5000    0.0000
  band No.  band energies     occupation
    114       1.5644      1.00000
    115       1.5760      1.00000
    116       4.1252      0.00000
    117       4.3384      0.00000
 k-point     4 :       0.5000    0.5000    0.0000
  band No.  band energies     occupation
    114       1.5656      1.00000
    115       1.5843      1.00000
    116       4.1020      0.00000
    117       4.2772      0.00000
 k-point     5 :       0.0000    0.0000    0.5000
  band No.  band energies     occupation
    114       1.5601      1.00000
    115       1.5731      1.00000
    116       4.0049      0.00000
    117       4.3749      0.00000
 k-point     6 :       0.5000    0.0000    0.5000
  band No.  band energies     occupation
    114       1.5607      1.00000
    115       1.5797      1.00000
    116       3.9462      0.00000
    117       4.2828      0.00000
 k-point     7 :       0.0000    0.5000    0.5000
  band No.  band energies     occupation
    114       1.5682      1.00000
    115       1.5779      1.00000
    116       4.0181      0.00000
    117       4.3812      0.00000
 k-point     8 :       0.5000    0.5000    0.5000
  band No.  band energies     occupation
    114       1.5636      1.00000
    115       1.5793      1.00000
    116       4.0584      0.00000
    117       4.3688      0.00000
 k-point     9 :       0.3333    0.3333    0.3333
  band No.  band energies     occupation
    114       1.5648      1.00000
    115       1.5813      1.00000
    116       4.0100      0.00000
    117       4.3311      0.00000
 k-point    10 :      -0.3333    0.0000    0.3333
  band No.  band energies     occupation
    114       1.5620      1.00000
    115       1.5788      1.00000
    116       3.9790      0.00000
    117       4.2889      0.00000
 spin component 2
 k-point     1 :       0.0000    0.0000    0.0000
  band No.  band energies     occupation
    113       2.2594      1.00000
    114       2.2915      1.00000
    115       4.0881      0.00000
    116       4.3191      0.00000
 k-point     2 :       0.5000    0.0000    0.0000
  band No.  band energies     occupation
    113       2.2645      1.00000
    114       2.2925      1.00000
    115       4.1527      0.00000
    116       4.2320      0.00000
 k-point     3 :       0.0000    0.5000    0.0000
  band No.  band energies     occupation
    113       2.2596      1.00000
    114       2.2916      1.00000
    115       4.1377      0.00000
    116       4.3488      0.00000
 k-point     4 :       0.5000    0.5000    0.0000
  band No.  band energies     occupation
    113       2.2629      1.00000
    114       2.2943      1.00000
    115       4.1042      0.00000
    116       4.3171      0.00000
 k-point     5 :       0.0000    0.0000    0.5000
  band No.  band energies     occupation
    113       2.2638      1.00000
    114       2.2907      1.00000
    115       4.0111      0.00000
    116       4.3728      0.00000
 k-point     6 :       0.5000    0.0000    0.5000
  band No.  band energies     occupation
    113       2.2604      1.00000
    114       2.2942      1.00000
    115       3.9475      0.00000
    116       4.3281      0.00000
 k-point     7 :       0.0000    0.5000    0.5000
  band No.  band energies     occupation
    113       2.2626      1.00000
    114       2.2919      1.00000
    115       4.0343      0.00000
    116       4.3957      0.00000
 k-point     8 :       0.5000    0.5000    0.5000
  band No.  band energies     occupation
    113       2.2593      1.00000
    114       2.2920      1.00000
    115       4.0757      0.00000
    116       4.3777      0.00000
 k-point     9 :       0.3333    0.3333    0.3333
  band No.  band energies     occupation
    113       2.2624      1.00000
    114       2.2938      1.00000
    115       4.0168      0.00000
    116       4.3657      0.00000
 k-point    10 :      -0.3333    0.0000    0.3333
  band No.  band energies     occupation
    113       2.2601      1.00000
    114       2.2936      1.00000
    115       3.9808      0.00000
    116       4.3270      0.00000
```

Its gap is 3.9462 − 2.2943 = 1.652 eV, and its least direct gap among these few points 1.653 eV. The hybrid then took these settings and cycles.

```
ENCUT = 500
NBANDS = 160
ISPIN = 2
GGA = PE
LHFCALC = True
HFSCREEN = 0.20787
PRECFOCK = Fast
```

```
       N       E                     dE             d eps       ncg     rms          rms(c)
DAV:   1    -0.195751691827E+03   -0.19575E+03   -0.56919E+00  9792   0.135E+01    0.360E+01
DAV:   2    -0.195822278776E+03   -0.70587E-01   -0.46548E-01 12624   0.420E+00    0.410E+01
DAV:   3    -0.195820958643E+03    0.13201E-02   -0.33026E-02 10304   0.114E+00    0.318E+01
DAV:   4    -0.195819378478E+03    0.15802E-02   -0.13109E-02 11264   0.896E-01    0.252E+01
DAV:   5    -0.195819477304E+03   -0.98826E-04   -0.41600E-03  7792   0.342E-01    0.191E+01
DAV:   6    -0.195819637694E+03   -0.16039E-03   -0.15246E-03  6704   0.418E-01    0.145E+01
DAV:   7    -0.195819784113E+03   -0.14642E-03   -0.83431E-04  5616   0.305E-01
   1 F= -.19581978E+03 E0= -.19581978E+03  d E =-.611772E-32  mag=     1.0000
```

These are its levels at every point that was run.

```
 spin component 1
 k-point     1 :       0.0000    0.0000    0.0000
  band No.  band energies     occupation
    114       0.5032      1.00000
    115       0.5444      1.00000
    116       4.3071      0.00000
    117       4.4929      0.00000
 k-point     2 :       0.5000    0.0000    0.0000
  band No.  band energies     occupation
    114       0.4898      1.00000
    115       0.6083      1.00000
    116       4.3420      0.00000
    117       4.4649      0.00000
 k-point     3 :       0.0000    0.5000    0.0000
  band No.  band energies     occupation
    114       0.4649      1.00000
    115       0.5302      1.00000
    116       4.3311      0.00000
    117       4.5490      0.00000
 k-point     4 :       0.5000    0.5000    0.0000
  band No.  band energies     occupation
    114       0.4812      1.00000
    115       0.6075      1.00000
    116       4.3269      0.00000
    117       4.4854      0.00000
 k-point     5 :       0.0000    0.0000    0.5000
  band No.  band energies     occupation
    114       0.4664      1.00000
    115       0.5299      1.00000
    116       4.1905      0.00000
    117       4.6412      0.00000
 k-point     6 :       0.5000    0.0000    0.5000
  band No.  band energies     occupation
    114       0.4918      1.00000
    115       0.5118      1.00000
    116       4.1446      0.00000
    117       4.4788      0.00000
 k-point     7 :       0.0000    0.5000    0.5000
  band No.  band energies     occupation
    114       0.4736      1.00000
    115       0.5315      1.00000
    116       4.2387      0.00000
    117       4.6193      0.00000
 k-point     8 :       0.5000    0.5000    0.5000
  band No.  band energies     occupation
    114       0.4685      1.00000
    115       0.5145      1.00000
    116       4.2566      0.00000
    117       4.6076      0.00000
 k-point     9 :       0.3333    0.3333    0.3333
  band No.  band energies     occupation
    114       0.4774      1.00000
    115       0.5532      1.00000
    116       4.2168      0.00000
    117       4.5436      0.00000
 k-point    10 :      -0.3333    0.0000    0.3333
  band No.  band energies     occupation
    114       0.4805      1.00000
    115       0.5285      1.00000
    116       4.1833      0.00000
    117       4.4818      0.00000
 spin component 2
 k-point     1 :       0.0000    0.0000    0.0000
  band No.  band energies     occupation
    113       1.2431      1.00000
    114       1.2767      1.00000
    115       4.3098      0.00000
    116       4.5383      0.00000
 k-point     2 :       0.5000    0.0000    0.0000
  band No.  band energies     occupation
    113       1.2476      1.00000
    114       1.2785      1.00000
    115       4.3540      0.00000
    116       4.4798      0.00000
 k-point     3 :       0.0000    0.5000    0.0000
  band No.  band energies     occupation
    113       1.2436      1.00000
    114       1.2764      1.00000
    115       4.3508      0.00000
    116       4.5676      0.00000
 k-point     4 :       0.5000    0.5000    0.0000
  band No.  band energies     occupation
    113       1.2448      1.00000
    114       1.2776      1.00000
    115       4.3328      0.00000
    116       4.5307      0.00000
 k-point     5 :       0.0000    0.0000    0.5000
  band No.  band energies     occupation
    113       1.2456      1.00000
    114       1.2782      1.00000
    115       4.1994      0.00000
    116       4.6450      0.00000
 k-point     6 :       0.5000    0.0000    0.5000
  band No.  band energies     occupation
    113       1.2433      1.00000
    114       1.2790      1.00000
    115       4.1476      0.00000
    116       4.5207      0.00000
 k-point     7 :       0.0000    0.5000    0.5000
  band No.  band energies     occupation
    113       1.2434      1.00000
    114       1.2768      1.00000
    115       4.2587      0.00000
    116       4.6455      0.00000
 k-point     8 :       0.5000    0.5000    0.5000
  band No.  band energies     occupation
    113       1.2424      1.00000
    114       1.2765      1.00000
    115       4.2748      0.00000
    116       4.6208      0.00000
 k-point     9 :       0.3333    0.3333    0.3333
  band No.  band energies     occupation
    113       1.2440      1.00000
    114       1.2780      1.00000
    115       4.2256      0.00000
    116       4.5919      0.00000
 k-point    10 :      -0.3333    0.0000    0.3333
  band No.  band energies     occupation
    113       1.2433      1.00000
    114       1.2785      1.00000
    115       4.1868      0.00000
    116       4.5175      0.00000
```

The valence top lies at (0.5, 0, 0.5) in spin 2 and the conduction bottom at (0.5, 0, 0.5) in spin 1, so the gap is 4.1446 − 1.2790 = 2.866 eV. Among these points the least direct gap is 2.869 eV, at (0.5, 0, 0.5). At the same settings the hybrid thus changes the gap by +1.214 eV. Those settings, with no rVV10, a lower cutoff and fewer points, take the gap from r²SCAN+rVV10+U's 1.589 to 1.652 eV, which no error bar here covers. Against the gap of the spectrum's own bands, HSE06's lies 2.8656 − 1.5889 = 1.2767 eV higher. Moving all their empty levels up by that puts their least direct gap at 1.590 + 1.277 = 2.87 eV.

These are the gaps within each spin, from the levels of those two runs.

| Spin | r²SCAN+U (eV) | HSE06 (eV) | Change |
| --- | --- | --- | --- |
| 1 | 2.362 | 3.537 | +1.175 |
| 2 | 1.653 | 2.869 | +1.216 |

For an error bar both were run again on a 1×1×1 mesh. First r²SCAN+U, then HSE06:

```
 spin component 2
 k-point     2 :       0.3333    0.3333    0.3333
  band No.  band energies     occupation
    113       2.2752      1.00000
    114       2.2995      1.00000
    115       4.0181      0.00000
    116       4.3686      0.00000
 spin component 1
 k-point     3 :      -0.3333    0.0000    0.3333
  band No.  band energies     occupation
    114       1.5747      1.00000
    115       1.5909      1.00000
    116       3.9803      0.00000
    117       4.2893      0.00000
```

```
 spin component 2
 k-point     2 :       0.3333    0.3333    0.3333
  band No.  band energies     occupation
    113       1.2558      1.00000
    114       1.2838      1.00000
    115       4.2201      0.00000
    116       4.5903      0.00000
 spin component 1
 k-point     3 :      -0.3333    0.0000    0.3333
  band No.  band energies     occupation
    114       0.4740      1.00000
    115       0.5228      1.00000
    116       4.1800      0.00000
    117       4.4812      0.00000
```

Here the gaps are 3.9803 − 2.2995 = 1.681 eV and 4.1800 − 1.2838 = 2.896 eV, so the hybrid's change is +1.215 eV. HSE06's gaps on the two meshes differ by |2.8656 − 2.8962| = 0.0306 eV.

Heavy atoms' orbitals make up part of the band edges, so r²SCAN+U was also run with spinors and spin–orbit coupling, self-consistently on a 2×2×2 mesh with the points where the band edges lay without a U added, and with the spins along z. Without the coupling it gave edges that are already printed above. These are the edges with it, where each level holds one electron.

```
 k-point    10 :      -0.3333    0.0000    0.3333
  band No.  band energies     occupation
    226       1.6092      1.00000
    227       1.6116      1.00000
    228       2.2591      1.00000
    229       2.2997      1.00000
    230       3.9763      0.00000
    231       3.9785      0.00000
    232       4.2849      0.00000
    233       4.3241      0.00000
 k-point     6 :       0.5000    0.0000    0.5000
  band No.  band energies     occupation
    226       1.6103      1.00000
    227       1.6107      1.00000
    228       2.2602      1.00000
    229       2.2993      1.00000
    230       3.9438      0.00000
    231       3.9451      0.00000
    232       4.2795      0.00000
    233       4.3245      0.00000
```

The gap goes from 3.9462 − 2.2943 = 1.652 eV to 3.9438 − 2.2997 = 1.644 eV, a change of -0.008 eV. Added to HSE06's gap, that gives 2.86 eV. The spectrum below leaves the coupling out.

#### Which transitions are allowed

A transition's oscillator strength along an axis is f = ΔE |r|² / (ħ²/2m), with r the dipole between its two states, read from VASP's file WAVEDER. It is added up over degenerate levels, for one spin. ħ²/2m is 3.810 eV Å². Here and below, physical constants are CODATA's. V1 is the highest filled band and C1 the lowest empty one. Here a transition counts as allowed if f reaches 0.05 along some axis, as forbidden if it stays under 0.001, and as weak in between. These are the lowest at the points of the further run, among those from at most the 11 highest filled bands to at most the 7 lowest empty ones, with r²SCAN+rVV10+U's own energies.

At (-0.333, 0, 0.333):

| ΔE (eV) | Spin | From | To | r² along x, y, z (Å²) | f along x | f along y | f along z | Kind |
| --- | --- | --- | --- | --- | --- | --- | --- | --- |
| 1.590 | 2 | V1 (Fe d 95%) | C1 (Cs d 27%, Co d 22%, Cs s 17% and Cs p 12%) | 0.0027, 0.0028, 0.0035 | 0.0011 | 0.0012 | 0.0015 | weak |
| 1.624 | 2 | V2 (Fe d 96%) | C1 (Cs d 27%, Co d 22%, Cs s 17% and Cs p 12%) | 0.0015, 0.0075, 0.0016 | 0.0006 | 0.0032 | 0.0007 | weak |
| 1.945 | 2 | V1 (Fe d 95%) | C2 (Cs d 39% and Cs s 22%) | 0.0066, 0.0007, 0.0075 | 0.0034 | 0.0003 | 0.0038 | weak |
| 1.979 | 2 | V2 (Fe d 96%) | C2 (Cs d 39% and Cs s 22%) | 0.0011, 0.0006, 0.0019 | 0.0006 | 0.0003 | 0.0010 | weak |
| 2.093 | 2 | V1 (Fe d 95%) | C3 (Sc d 32%, Cs d 24% and Co d 23%) | 0.0165, 0.0016, 0.0071 | 0.0091 | 0.0009 | 0.0039 | weak |
| 2.126 | 2 | V2 (Fe d 96%) | C3 (Sc d 32%, Cs d 24% and Co d 23%) | 0.0019, 0.0096, 0.0024 | 0.0011 | 0.0053 | 0.0013 | weak |
| 2.179 | 2 | V1 (Fe d 95%) | C4 (Cs d 27%, Sc d 20%, Fe d 13%, Cs s 13% and Co d 11%) | 0.0012, 0.0010, 0.0107 | 0.0007 | 0.0006 | 0.0062 | weak |
| 2.212 | 2 | V2 (Fe d 96%) | C4 (Cs d 27%, Sc d 20%, Fe d 13%, Cs s 13% and Co d 11%) | 0.0025, 0.0036, 0.0002 | 0.0015 | 0.0021 | 0.0001 | weak |
| 2.269 | 2 | V1 (Fe d 95%) | C5 (Cs d 31%, Fe d 22%, Cs s 12% and Co d 11%) | 0.0000, 0.0004, 0.0004 | 0.0000 | 0.0003 | 0.0002 | forbidden |
| 2.302 | 2 | V2 (Fe d 96%) | C5 (Cs d 31%, Fe d 22%, Cs s 12% and Co d 11%) | 0.0016, 0.0018, 0.0019 | 0.0009 | 0.0011 | 0.0011 | weak |
| 2.312 | 1 | V1 (Co d 96%) | C1 (Cs d 27%, Co d 22%, Cs s 17% and Cs p 12%) | 0.0005, 0.0000, 0.0001 | 0.0003 | 0.0000 | 0.0001 | forbidden |
| 2.314 | 2 | V3 (Co d 96%) | C1 (Cs d 27%, Co d 22%, Cs s 17% and Cs p 12%) | 0.0003, 0.0001, 0.0002 | 0.0002 | 0.0001 | 0.0001 | forbidden |

At (0.333, 0.333, 0.333):

| ΔE (eV) | Spin | From | To | r² along x, y, z (Å²) | f along x | f along y | f along z | Kind |
| --- | --- | --- | --- | --- | --- | --- | --- | --- |
| 1.626 | 2 | V1 (Fe d 95%) | C1 (Cs d 26%, Co d 22%, Cs s 16% and Cs p 12%) | 0.0023, 0.0106, 0.0026 | 0.0010 | 0.0045 | 0.0011 | weak |
| 1.657 | 2 | V2 (Fe d 96%) | C1 (Cs d 26%, Co d 22%, Cs s 16% and Cs p 12%) | 0.0010, 0.0000, 0.0084 | 0.0004 | 0.0000 | 0.0036 | weak |
| 1.997 | 2 | V1 (Fe d 95%) | C2 (Cs d 33%, Co d 17%, Cs s 17% and Sc d 10%) | 0.0016, 0.0021, 0.0051 | 0.0008 | 0.0011 | 0.0027 | weak |
| 2.029 | 2 | V2 (Fe d 96%) | C2 (Cs d 33%, Co d 17%, Cs s 17% and Sc d 10%) | 0.0011, 0.0089, 0.0007 | 0.0006 | 0.0047 | 0.0003 | weak |
| 2.133 | 2 | V1 (Fe d 95%) | C3 (Sc d 30%, Cs d 24%, Co d 15% and Cs s 14%) | 0.0115, 0.0036, 0.0118 | 0.0064 | 0.0020 | 0.0066 | weak |
| 2.165 | 2 | V2 (Fe d 96%) | C3 (Sc d 30%, Cs d 24%, Co d 15% and Cs s 14%) | 0.0035, 0.0041, 0.0019 | 0.0020 | 0.0023 | 0.0010 | weak |
| 2.173 | 2 | V1 (Fe d 95%) | C4 (Cs d 29%, Co d 24% and Sc d 13%) | 0.0036, 0.0060, 0.0000 | 0.0020 | 0.0034 | 0.0000 | weak |
| 2.205 | 2 | V2 (Fe d 96%) | C4 (Cs d 29%, Co d 24% and Sc d 13%) | 0.0013, 0.0064, 0.0018 | 0.0007 | 0.0037 | 0.0011 | weak |
| 2.301 | 2 | V1 (Fe d 95%) | C5 (Cs d 33%, Fe d 17%, Sc d 15% and Cs s 14%) | 0.0011, 0.0001, 0.0016 | 0.0007 | 0.0001 | 0.0010 | forbidden |
| 2.332 | 2 | V2 (Fe d 96%) | C5 (Cs d 33%, Fe d 17%, Sc d 15% and Cs s 14%) | 0.0043, 0.0047, 0.0037 | 0.0026 | 0.0029 | 0.0023 | weak |
| 2.341 | 1 | V1 (Co d 96%) | C1 (Cs d 25%, Co d 22%, Cs s 17% and Cs p 12%) | 0.0015, 0.0030, 0.0032 | 0.0009 | 0.0019 | 0.0020 | weak |
| 2.348 | 2 | V1 (Fe d 95%) | C6 (Fe d 47% and Cs d 21%) | 0.0009, 0.0007, 0.0007 | 0.0006 | 0.0004 | 0.0004 | forbidden |

At Γ:

| ΔE (eV) | Spin | From | To | r² along x, y, z (Å²) | f along x | f along y | f along z | Kind |
| --- | --- | --- | --- | --- | --- | --- | --- | --- |
| 1.699 | 2 | V1 (Fe d 95%) | C1 (Cs d 28%, Co d 26%, Cs p 14% and Cs s 12%) | 0.0008, 0.0020, 0.0000 | 0.0003 | 0.0009 | 0.0000 | forbidden |
| 1.731 | 2 | V2 (Fe d 96%) | C1 (Cs d 28%, Co d 26%, Cs p 14% and Cs s 12%) | 0.0014, 0.0071, 0.0004 | 0.0006 | 0.0032 | 0.0002 | weak |
| 1.949 | 2 | V1 (Fe d 95%) | C2 (Cs d 30%, Cs s 18%, Sc d 15% and Co d 12%) | 0.0005, 0.0010, 0.0000 | 0.0002 | 0.0005 | 0.0000 | forbidden |
| 1.981 | 2 | V2 (Fe d 96%) | C2 (Cs d 30%, Cs s 18%, Sc d 15% and Co d 12%) | 0.0101, 0.0001, 0.0011 | 0.0053 | 0.0001 | 0.0006 | weak |
| 2.079 | 2 | V1 (Fe d 95%) | C3 (Cs d 33%, Sc d 30% and Cs s 16%) | 0.0252, 0.0024, 0.0055 | 0.0138 | 0.0013 | 0.0030 | weak |
| 2.111 | 2 | V2 (Fe d 96%) | C3 (Cs d 33%, Sc d 30% and Cs s 16%) | 0.0009, 0.0051, 0.0047 | 0.0005 | 0.0028 | 0.0026 | weak |
| 2.133 | 2 | V1 (Fe d 95%) | C4 (Cs d 34%, Fe d 18% and Cs s 18%) | 0.0082, 0.0018, 0.0082 | 0.0046 | 0.0010 | 0.0046 | weak |
| 2.165 | 2 | V2 (Fe d 96%) | C4 (Cs d 34%, Fe d 18% and Cs s 18%) | 0.0000, 0.0037, 0.0002 | 0.0000 | 0.0021 | 0.0001 | weak |
| 2.231 | 2 | V1 (Fe d 95%) | C5 (Fe d 30%, Cs d 25%, Co d 15% and Cs s 10%) | 0.0036, 0.0013, 0.0019 | 0.0021 | 0.0008 | 0.0011 | weak |
| 2.263 | 2 | V2 (Fe d 96%) | C5 (Fe d 30%, Cs d 25%, Co d 15% and Cs s 10%) | 0.0000, 0.0046, 0.0001 | 0.0000 | 0.0027 | 0.0001 | weak |
| 2.318 | 2 | V1 (Fe d 95%) | C6 (Co d 37%, Sc d 26% and Cs d 17%) | 0.0000, 0.0001, 0.0012 | 0.0000 | 0.0001 | 0.0007 | forbidden |
| 2.350 | 2 | V2 (Fe d 96%) | C6 (Co d 37%, Sc d 26% and Cs d 17%) | 0.0006, 0.0003, 0.0027 | 0.0004 | 0.0002 | 0.0017 | weak |

The lowest transition, at (-0.333, 0, 0.333), goes from Fe d 95% to Cs d 27%, Co d 22%, Cs s 17% and Cs p 12%. It is weak, with f = 0.001 along z. None of the transitions listed is allowed.

#### The spectrum

These are rows of VASP's imaginary part, every 0.1 eV and then every 0.5, on the 3×2×3 mesh, from just under the gap, before any shift.

```
  frequency dependent IMAGINARY DIELECTRIC FUNCTION (independent particle, no local field effects) density-density
     E(ev)      X         Y         Z        XY        YZ        ZX
    1.300000    0.000000    0.000000    0.000000    0.000000    0.000000    0.000000
    1.400000    0.000000    0.000000    0.000000    0.000000    0.000000    0.000000
    1.500000    0.000000    0.000000    0.000000    0.000000    0.000000    0.000000
    1.600000    0.000587    0.001233    0.000681    0.000652    0.000497    0.000503
    1.700000    0.027559    0.050714    0.029896    0.016954    0.002697    0.005620
    1.800000    0.000000    0.000000    0.000000    0.000000    0.000000    0.000000
    1.900000    0.000000    0.000000    0.000000    0.000000    0.000000    0.000000
    2.000000    0.064943    0.035570    0.037574   -0.005566   -0.003395   -0.016933
    2.100000    0.046321    0.070472    0.038431    0.010360   -0.027366    0.005751
    2.200000    0.046530    0.032357    0.038899   -0.001325    0.009066    0.006901
    2.300000    0.047347    0.073390    0.033764   -0.010764    0.007279    0.021872
    2.400000    0.043462    0.051799    0.055463   -0.001198   -0.016890    0.010899
    2.500000    0.051000    0.044172    0.037340   -0.001130    0.010327    0.002045
    2.600000    0.061670    0.064370    0.040744    0.003365   -0.007105    0.001789
    2.700000    0.107792    0.184818    0.130408    0.034282   -0.001310    0.015161
    2.800000    0.069148    0.142996    0.123652    0.037476    0.014857    0.002433
    2.900000    0.090726    0.108738    0.069359    0.030965    0.007842    0.000800
    3.000000    0.511621    0.541879    0.392125   -0.118078    0.065554   -0.038213
    3.100000    0.407385    0.401476    0.982804    0.093820   -0.170807   -0.195515
    3.200000    0.418032    0.387531    0.419351    0.100481   -0.129262   -0.107723
    3.300000    0.489309    0.673111    0.859017    0.099484   -0.278429   -0.105408
    3.400000    0.806548    1.013097    0.577544   -0.219772    0.063448   -0.284443
    3.500000    1.036406    1.588414    1.067661    0.098616    0.225449    0.004860
    3.600000    1.262305    1.272704    1.023236    0.067453   -0.004910   -0.289986
    3.700000    1.556517    1.524987    1.175555    0.075317   -0.013702    0.142783
    3.800000    1.621649    1.715928    1.235972   -0.030501    0.128353   -0.109682
    3.900000    1.944639    1.967839    1.845833   -0.023093    0.051883   -0.048710
    4.000000    1.784513    1.887755    1.677796   -0.028334    0.133816   -0.172974
    4.100000    1.975803    2.642322    2.775324    0.080821   -0.123684    0.253416
    4.200000    1.616625    1.988276    2.546834    0.251185    0.020191    0.326525
    4.300000    1.996381    1.977657    2.958901    0.159811   -0.005671    0.050258
    4.400000    2.881408    2.118048    2.639685   -0.048253    0.053808    0.379946
    4.500000    2.927574    2.437725    2.756950   -0.056056    0.363910    0.188356
    4.600000    2.548365    2.644145    2.582579    0.010572    0.436745    0.156057
    4.700000    2.724470    2.999544    2.350178    0.252241    0.417144    0.103795
    4.800000    2.534746    2.940063    2.643339   -0.107949    0.455737    0.163061
    4.900000    2.522031    2.959261    2.774390    0.056223    0.196559    0.198599
    5.000000    2.412789    2.853927    2.868101   -0.136280    0.400517    0.108960
    5.100000    2.625901    2.735903    2.847686    0.123287    0.486636    0.042669
    5.200000    1.981464    2.374905    2.357877    0.131698    0.070143    0.248900
    5.300000    2.509593    2.716802    3.165912    0.068611   -0.230255    0.004372
    5.400000    2.065772    2.214397    2.518178    0.037835   -0.057791    0.034310
    5.500000    2.026578    2.327800    2.597716   -0.033901   -0.056995    0.166239
    5.600000    2.518547    2.535638    3.099104   -0.244077   -0.044523   -0.014493
    5.700000    2.495908    2.116073    2.721746    0.020380   -0.222507   -0.299745
    5.800000    2.232261    1.931817    2.265690    0.030144   -0.337419   -0.189157
    5.900000    2.407135    2.586163    2.728607    0.043767   -0.246833   -0.012324
    6.000000    2.588593    2.153719    2.564585   -0.188472    0.078098   -0.588769
    6.100000    2.062219    2.216623    2.435352    0.028009   -0.093558   -0.106787
    6.200000    2.039444    1.920279    2.026119    0.174415   -0.163444    0.008495
    6.300000    2.484874    2.689840    3.117721   -0.344415   -0.407106    0.317998
    6.400000    2.662612    2.159325    3.054549   -0.170442   -0.412133    0.341131
    6.500000    2.541287    2.431131    2.858948    0.011015   -0.155484    0.620103
    6.600000    1.925277    2.145026    2.176145    0.137483    0.281423    0.211918
    6.700000    1.999911    2.405858    2.420078    0.162982    0.080911    0.151370
    6.800000    2.372586    3.005794    3.138140    0.090379    0.250165    0.021416
    6.900000    2.484524    2.805145    2.579563    0.258536   -0.004363   -0.039647
    7.000000    2.168136    2.522366    2.365675    0.023188   -0.199633   -0.097425
    7.100000    2.468453    2.640471    2.606624    0.148696    0.023884   -0.009399
    7.200000    1.979074    2.167873    2.014618    0.031606   -0.188598    0.151057
    7.300000    2.333475    2.336298    2.231346   -0.060231   -0.074102   -0.399867
    7.400000    2.418763    2.292227    2.561086   -0.034391   -0.330772   -0.155094
    7.500000    2.312207    2.209857    2.227168    0.005448   -0.225901   -0.098606
    7.600000    2.319682    2.199158    2.104569    0.058961   -0.157358   -0.029096
    7.700000    2.137597    1.946444    2.284522   -0.023407   -0.054860   -0.230851
    7.800000    2.160759    2.132326    1.706856    0.131671   -0.187506    0.033916
    7.900000    2.377447    1.851721    1.717857   -0.237493   -0.086113   -0.042993
    8.000000    1.987200    1.580995    1.658741   -0.117900   -0.096473   -0.052701
    8.100000    1.955727    1.656315    1.848671   -0.082786   -0.116806   -0.089734
    8.200000    1.941166    1.821919    1.834543   -0.074592   -0.003787   -0.092257
    8.300000    2.019264    2.028940    1.770536    0.053736   -0.036368    0.042224
    8.400000    1.781072    1.985760    1.892593   -0.076978   -0.083956   -0.075995
    8.500000    1.714358    1.832095    1.671137   -0.118759    0.095966   -0.054404
    8.600000    1.518763    1.407253    1.571773   -0.112859   -0.005666   -0.040890
    8.700000    1.609264    1.755512    1.646183    0.044644    0.130785    0.134371
    8.800000    1.640459    1.500904    1.564077   -0.040701   -0.086974    0.014918
    8.900000    1.578431    1.627756    1.754094    0.048818   -0.048101   -0.111417
    9.000000    1.522887    1.603393    1.639016    0.040041   -0.032511    0.031270
    9.100000    1.346736    1.586739    1.549400    0.059829   -0.040878   -0.086745
    9.200000    1.477232    1.541138    1.323997   -0.010099    0.002758    0.001984
    9.300000    1.365621    1.540131    1.480604   -0.037366   -0.006146    0.148765
    9.400000    1.149953    1.367965    1.435463    0.064351    0.067686    0.032964
    9.500000    1.302350    1.210506    1.223761   -0.034034   -0.010150   -0.009345
    9.600000    1.164418    1.330406    1.274431    0.028919   -0.064251    0.062005
    9.700000    1.315594    1.253444    1.324233    0.038364   -0.039267    0.095916
    9.800000    1.070539    1.144409    1.127523    0.085472   -0.034039    0.018701
    9.900000    1.059565    1.172578    1.066367    0.016500    0.017429    0.040835
   10.000000    1.116306    1.123625    0.936742    0.091135    0.001559    0.016296
   10.100000    1.162789    1.094598    0.921388    0.066810   -0.027901   -0.034465
   10.200000    1.145800    1.084984    1.065419   -0.086429    0.039158   -0.054898
   10.300000    0.943583    1.014226    1.069712   -0.047353   -0.002890   -0.045160
   10.400000    1.039829    1.014780    1.081817    0.114157   -0.009779    0.042401
   10.500000    0.990411    0.994838    0.929365   -0.047281   -0.005020   -0.005063
   10.600000    0.898057    1.032675    0.982710    0.004272    0.019577   -0.039110
   10.700000    1.144763    1.229250    1.161659    0.003591   -0.057555    0.028673
   10.800000    1.075180    1.266423    1.069541    0.072143    0.037415   -0.007024
   10.900000    1.204204    1.337984    1.270898    0.079477   -0.065688   -0.052863
   11.000000    1.409824    1.246809    1.447083    0.035938   -0.017748   -0.008076
   11.100000    1.495006    1.337237    1.374591   -0.120601    0.051047    0.020625
   11.200000    1.717361    1.630805    1.666938    0.027200    0.093724   -0.010684
   11.300000    1.839052    1.857530    1.949977   -0.075836    0.053234   -0.061517
   11.400000    1.776677    1.839769    1.838613    0.056221    0.124579    0.005350
   11.500000    2.128279    1.985716    1.973357   -0.038978    0.174797    0.117178
   12.000000    2.353674    2.201146    2.319080    0.065060    0.082227    0.011297
   12.500000    2.757613    2.703232    2.709666    0.032983    0.032517    0.127005
   13.000000    3.063458    2.975578    3.224007   -0.306916   -0.130934   -0.046100
   13.500000    3.242756    2.827016    2.935915   -0.195325    0.161149    0.152781
   14.000000    2.572389    2.703799    2.565185    0.063924    0.114565   -0.121718
   14.500000    2.186105    2.333494    2.446243    0.023394   -0.002003   -0.009519
   15.000000    1.965095    2.064777    1.961461   -0.053065   -0.045535   -0.047709
   15.500000    1.965546    1.872591    1.847232   -0.127677    0.044527   -0.152884
   16.000000    1.811994    1.834871    1.782273   -0.070667    0.076277   -0.058873
   16.500000    1.708986    1.644199    1.721399   -0.026130    0.008255   -0.167072
   17.000000    1.382303    1.539054    1.397077    0.027505    0.002479   -0.006614
   17.500000    1.286209    1.473423    1.322618    0.045730    0.012296   -0.097409
```

Every transition under 30 eV was moved up by the 1.277 eV that brings the gap to HSE06's, with its dipole kept, and ε₁ was found again. That takes the mean static permittivity from 3.34 to 2.99, with principal values from 2.97 to 3.01.

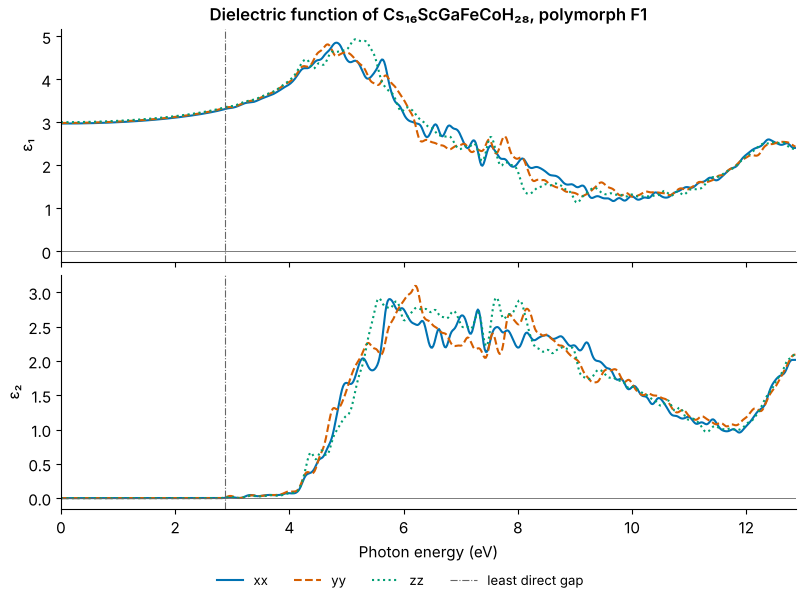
The real (top) and imaginary (bottom) diagonal parts of the dielectric tensor from independent transitions in r²SCAN+rVV10+U, moved up by 1.28 eV to HSE06's gap, smoothed by 0.05 eV.

The table gives the tensor that results, in the axes above, each value as a mean over 0.02 eV. The complex index is n + ik = √ε, the absorption coefficient is α = 4πk/λ, and the reflectance face on is |(√ε − 1)/(√ε + 1)|². In the table n, k and α are those of the mean of the tensor's diagonal, and R is the mean over its three principal polarisations.

| Energy (eV) | ε₁ xx | ε₁ yy | ε₁ zz | ε₁ xy | ε₁ xz | ε₁ yz | ε₂ xx | ε₂ yy | ε₂ zz | ε₂ xy | ε₂ xz | ε₂ yz | n | k | α (1/µm) | R (%) |
| --- | --- | --- | --- | --- | --- | --- | --- | --- | --- | --- | --- | --- | --- | --- | --- | --- |
| 0.0 | 2.97 | 2.99 | 3.00 | 0.01 | 0.00 | 0.00 | 0.00 | 0.00 | 0.00 | 0.00 | 0.00 | 0.00 | 1.729 | 0.000 | 0.00 | 7.1 |
| 0.5 | 2.98 | 3.00 | 3.01 | 0.01 | 0.00 | 0.00 | 0.00 | 0.00 | 0.00 | 0.00 | 0.00 | 0.00 | 1.731 | 0.000 | 0.00 | 7.2 |
| 1.0 | 3.01 | 3.02 | 3.04 | 0.01 | 0.00 | 0.00 | 0.00 | 0.00 | 0.00 | 0.00 | 0.00 | 0.00 | 1.738 | 0.000 | 0.00 | 7.3 |
| 1.5 | 3.05 | 3.06 | 3.08 | 0.01 | 0.00 | 0.00 | 0.00 | 0.00 | 0.00 | 0.00 | 0.00 | 0.00 | 1.750 | 0.000 | 0.00 | 7.4 |
| 1.9 | 3.10 | 3.11 | 3.13 | 0.01 | 0.00 | 0.00 | 0.00 | 0.00 | 0.00 | 0.00 | 0.00 | 0.00 | 1.764 | 0.000 | 0.00 | 7.6 |
| 2.0 | 3.11 | 3.13 | 3.15 | 0.01 | 0.00 | 0.00 | 0.00 | 0.00 | 0.00 | 0.00 | 0.00 | 0.00 | 1.769 | 0.000 | 0.00 | 7.7 |
| 2.1 | 3.13 | 3.14 | 3.16 | 0.01 | 0.00 | 0.00 | 0.00 | 0.00 | 0.00 | 0.00 | 0.00 | 0.00 | 1.773 | 0.000 | 0.00 | 7.8 |
| 2.2 | 3.14 | 3.16 | 3.18 | 0.01 | 0.00 | 0.00 | 0.00 | 0.00 | 0.00 | 0.00 | 0.00 | 0.00 | 1.778 | 0.000 | 0.00 | 7.8 |
| 2.3 | 3.16 | 3.18 | 3.20 | 0.01 | 0.00 | 0.00 | 0.00 | 0.00 | 0.00 | 0.00 | 0.00 | 0.00 | 1.784 | 0.000 | 0.00 | 7.9 |
| 2.4 | 3.18 | 3.20 | 3.22 | 0.01 | 0.00 | 0.00 | 0.00 | 0.00 | 0.00 | 0.00 | 0.00 | 0.00 | 1.789 | 0.000 | 0.00 | 8.0 |
| 2.5 | 3.21 | 3.23 | 3.24 | 0.01 | 0.00 | 0.00 | 0.00 | 0.00 | 0.00 | 0.00 | 0.00 | 0.00 | 1.796 | 0.000 | 0.00 | 8.1 |
| 2.6 | 3.23 | 3.25 | 3.27 | 0.01 | 0.00 | 0.00 | 0.00 | 0.00 | 0.00 | 0.00 | 0.00 | 0.00 | 1.803 | 0.000 | 0.00 | 8.2 |
| 2.7 | 3.26 | 3.28 | 3.29 | 0.01 | 0.00 | 0.00 | 0.00 | 0.00 | 0.00 | 0.00 | 0.00 | 0.00 | 1.810 | 0.000 | 0.00 | 8.3 |
| 2.8 | 3.29 | 3.31 | 3.33 | 0.01 | 0.00 | 0.00 | 0.00 | 0.00 | 0.00 | 0.00 | 0.00 | 0.00 | 1.819 | 0.000 | 0.00 | 8.4 |
| 2.9 | 3.32 | 3.36 | 3.37 | 0.02 | 0.00 | 0.00 | 0.00 | 0.01 | 0.01 | 0.00 | 0.00 | 0.00 | 1.831 | 0.002 | 0.06 | 8.6 |
| 3.0 | 3.33 | 3.34 | 3.37 | 0.00 | -0.01 | -0.01 | 0.02 | 0.04 | 0.02 | 0.01 | 0.00 | 0.00 | 1.830 | 0.007 | 0.22 | 8.6 |
| 3.1 | 3.38 | 3.40 | 3.42 | 0.01 | 0.00 | 0.00 | 0.00 | 0.00 | 0.00 | 0.00 | 0.00 | 0.00 | 1.843 | 0.000 | 0.00 | 8.8 |
| 3.2 | 3.44 | 3.46 | 3.48 | 0.01 | 0.00 | 0.00 | 0.00 | 0.00 | 0.00 | 0.00 | 0.00 | 0.00 | 1.860 | 0.001 | 0.02 | 9.0 |
| 3.3 | 3.45 | 3.49 | 3.50 | 0.02 | 0.01 | -0.01 | 0.04 | 0.03 | 0.02 | -0.01 | 0.00 | 0.00 | 1.865 | 0.008 | 0.27 | 9.1 |
| 3.4 | 3.46 | 3.49 | 3.52 | 0.00 | -0.01 | 0.02 | 0.02 | 0.05 | 0.02 | 0.00 | 0.00 | -0.02 | 1.868 | 0.008 | 0.27 | 9.2 |
| 3.5 | 3.54 | 3.58 | 3.59 | 0.01 | 0.00 | 0.00 | 0.03 | 0.04 | 0.03 | 0.00 | 0.00 | 0.00 | 1.889 | 0.008 | 0.30 | 9.5 |
| 3.6 | 3.59 | 3.62 | 3.65 | 0.01 | -0.02 | -0.01 | 0.03 | 0.04 | 0.02 | -0.01 | 0.01 | 0.00 | 1.902 | 0.008 | 0.28 | 9.7 |
| 3.7 | 3.64 | 3.69 | 3.70 | 0.01 | -0.02 | 0.01 | 0.05 | 0.05 | 0.05 | -0.01 | 0.01 | -0.01 | 1.917 | 0.013 | 0.49 | 9.9 |
| 3.8 | 3.72 | 3.77 | 3.78 | 0.02 | -0.02 | -0.01 | 0.05 | 0.05 | 0.04 | -0.01 | 0.00 | 0.01 | 1.938 | 0.012 | 0.47 | 10.2 |
| 3.9 | 3.81 | 3.86 | 3.88 | 0.03 | -0.02 | -0.01 | 0.04 | 0.05 | 0.04 | 0.01 | 0.00 | -0.01 | 1.963 | 0.011 | 0.43 | 10.6 |
| 4.0 | 3.87 | 3.90 | 3.94 | 0.03 | -0.04 | 0.00 | 0.05 | 0.09 | 0.05 | 0.01 | 0.01 | 0.02 | 1.976 | 0.016 | 0.63 | 10.8 |
| 4.1 | 4.01 | 4.02 | 4.08 | 0.01 | -0.05 | -0.02 | 0.05 | 0.11 | 0.09 | 0.02 | 0.00 | 0.02 | 2.009 | 0.020 | 0.83 | 11.3 |
| 4.2 | 4.23 | 4.29 | 4.38 | -0.02 | -0.06 | -0.04 | 0.14 | 0.20 | 0.17 | 0.02 | 0.04 | 0.02 | 2.073 | 0.041 | 1.76 | 12.2 |
| 4.3 | 4.19 | 4.23 | 4.51 | 0.13 | -0.20 | -0.17 | 0.37 | 0.43 | 0.45 | 0.07 | -0.18 | -0.06 | 2.078 | 0.100 | 4.37 | 12.4 |
| 4.4 | 4.32 | 4.33 | 4.08 | 0.02 | -0.01 | 0.00 | 0.37 | 0.32 | 0.71 | 0.06 | -0.14 | -0.12 | 2.063 | 0.113 | 5.05 | 12.2 |
| 4.5 | 4.56 | 4.73 | 4.52 | 0.06 | -0.07 | -0.08 | 0.60 | 0.55 | 0.55 | 0.19 | -0.18 | -0.25 | 2.149 | 0.132 | 6.04 | 13.5 |
| 4.6 | 4.58 | 4.72 | 4.20 | -0.20 | -0.05 | 0.29 | 0.51 | 0.63 | 0.73 | 0.04 | -0.13 | -0.19 | 2.126 | 0.147 | 6.85 | 13.2 |
| 4.7 | 4.59 | 4.83 | 4.62 | 0.07 | 0.20 | 0.25 | 0.78 | 1.08 | 0.62 | -0.20 | -0.24 | 0.10 | 2.172 | 0.191 | 9.08 | 14.0 |
| 4.8 | 4.91 | 4.35 | 4.55 | 0.08 | -0.05 | -0.03 | 1.00 | 1.16 | 0.86 | 0.11 | -0.08 | 0.14 | 2.157 | 0.234 | 11.36 | 13.9 |
| 4.9 | 4.95 | 4.59 | 4.66 | 0.00 | 0.18 | 0.02 | 1.40 | 1.19 | 0.94 | 0.19 | -0.31 | -0.11 | 2.192 | 0.268 | 13.33 | 14.6 |
| 5.0 | 4.48 | 4.72 | 4.68 | -0.13 | 0.12 | 0.09 | 1.62 | 1.41 | 1.15 | 0.04 | 0.22 | -0.04 | 2.175 | 0.320 | 16.21 | 14.6 |
| 5.1 | 4.39 | 4.60 | 4.94 | -0.16 | 0.22 | 0.14 | 1.62 | 1.86 | 1.31 | -0.20 | -0.13 | 0.11 | 2.186 | 0.365 | 18.89 | 15.0 |
| 5.2 | 4.45 | 4.44 | 4.96 | 0.19 | 0.25 | -0.01 | 1.81 | 1.95 | 1.59 | 0.07 | -0.03 | -0.01 | 2.187 | 0.407 | 21.46 | 15.3 |
| 5.3 | 4.24 | 4.40 | 4.99 | 0.09 | 0.50 | 0.11 | 2.11 | 2.21 | 1.91 | -0.07 | -0.04 | 0.29 | 2.184 | 0.476 | 25.57 | 15.7 |
| 5.4 | 3.96 | 3.82 | 4.60 | 0.20 | 0.33 | 0.01 | 1.80 | 2.39 | 2.44 | 0.07 | 0.32 | -0.13 | 2.099 | 0.527 | 28.84 | 15.0 |
| 5.5 | 4.34 | 4.12 | 4.79 | 0.00 | 0.23 | 0.31 | 1.76 | 2.07 | 2.60 | 0.22 | 0.40 | 0.02 | 2.159 | 0.497 | 27.68 | 15.5 |
| 5.6 | 4.45 | 3.91 | 3.94 | -0.11 | 0.02 | 0.17 | 2.04 | 1.99 | 3.10 | 0.28 | 0.09 | 0.16 | 2.102 | 0.566 | 32.12 | 15.6 |
| 5.7 | 4.27 | 4.33 | 4.00 | -0.15 | 0.09 | 0.25 | 2.92 | 2.21 | 2.68 | -0.09 | 0.37 | 0.05 | 2.138 | 0.610 | 35.22 | 16.3 |
| 5.8 | 3.72 | 3.94 | 3.86 | -0.03 | -0.08 | 0.03 | 2.89 | 2.48 | 2.63 | -0.10 | 0.23 | 0.29 | 2.063 | 0.646 | 37.97 | 15.8 |
| 5.9 | 3.55 | 3.74 | 3.58 | 0.00 | -0.05 | 0.09 | 2.49 | 2.79 | 2.81 | 0.09 | 0.18 | 0.41 | 2.018 | 0.668 | 39.97 | 15.5 |
| 6.0 | 3.24 | 3.50 | 3.36 | -0.28 | -0.06 | 0.04 | 2.92 | 2.86 | 2.44 | 0.10 | 0.17 | 0.37 | 1.964 | 0.697 | 42.40 | 15.3 |
| 6.1 | 2.97 | 3.23 | 3.27 | -0.19 | -0.17 | -0.24 | 2.95 | 3.15 | 2.89 | -0.15 | 0.12 | 0.25 | 1.938 | 0.773 | 47.80 | 16.1 |
| 6.2 | 2.83 | 2.97 | 3.12 | -0.13 | -0.18 | -0.07 | 2.77 | 3.46 | 3.12 | -0.23 | 0.13 | 0.46 | 1.908 | 0.816 | 51.29 | 16.3 |
| 6.3 | 2.94 | 2.32 | 2.88 | 0.04 | -0.11 | -0.15 | 2.64 | 2.74 | 2.82 | -0.29 | 0.23 | 0.47 | 1.812 | 0.754 | 48.17 | 14.6 |
| 6.4 | 2.56 | 2.65 | 3.02 | 0.11 | -0.06 | -0.39 | 2.13 | 2.29 | 2.51 | 0.03 | 0.15 | 0.25 | 1.778 | 0.650 | 42.14 | 12.8 |
| 6.5 | 2.94 | 2.56 | 3.10 | 0.01 | -0.19 | -0.40 | 2.15 | 2.51 | 2.60 | 0.09 | 0.14 | 0.23 | 1.819 | 0.664 | 43.76 | 13.5 |
| 6.6 | 3.13 | 2.48 | 2.53 | -0.01 | -0.11 | -0.25 | 2.51 | 2.29 | 2.46 | 0.17 | 0.07 | 0.01 | 1.781 | 0.680 | 45.48 | 13.1 |
| 6.7 | 2.65 | 2.48 | 2.69 | -0.17 | -0.08 | -0.28 | 2.33 | 2.59 | 2.91 | -0.02 | 0.06 | -0.14 | 1.773 | 0.736 | 49.95 | 13.9 |
| 6.8 | 3.17 | 2.34 | 2.74 | -0.13 | -0.27 | -0.20 | 2.34 | 2.15 | 2.42 | -0.11 | 0.04 | -0.03 | 1.781 | 0.647 | 44.57 | 12.7 |
| 6.9 | 2.82 | 2.36 | 2.35 | 0.11 | -0.28 | -0.20 | 2.31 | 2.12 | 2.69 | -0.15 | -0.13 | 0.04 | 1.726 | 0.687 | 48.03 | 12.7 |
| 7.0 | 2.73 | 2.45 | 2.17 | 0.09 | -0.13 | -0.36 | 2.77 | 2.16 | 2.58 | 0.11 | -0.27 | -0.26 | 1.725 | 0.725 | 51.43 | 13.2 |
| 7.1 | 2.49 | 2.66 | 2.49 | 0.04 | 0.13 | 0.02 | 3.03 | 2.67 | 2.91 | 0.23 | -0.10 | -0.22 | 1.787 | 0.804 | 57.83 | 15.1 |
| 7.2 | 2.66 | 2.14 | 2.40 | -0.08 | -0.15 | -0.01 | 2.41 | 2.12 | 2.45 | -0.02 | 0.07 | -0.28 | 1.695 | 0.686 | 50.08 | 12.4 |
| 7.3 | 2.58 | 2.42 | 2.48 | -0.18 | -0.12 | 0.00 | 3.09 | 2.24 | 3.06 | -0.43 | -0.63 | 0.12 | 1.766 | 0.791 | 58.56 | 14.5 |
| 7.4 | 2.00 | 2.26 | 2.00 | 0.27 | 0.46 | -0.18 | 1.95 | 1.95 | 2.28 | 0.12 | -0.07 | -0.04 | 1.584 | 0.651 | 48.80 | 11.0 |
| 7.5 | 2.54 | 2.87 | 2.75 | -0.11 | 0.45 | -0.16 | 2.12 | 2.23 | 2.35 | 0.18 | 0.22 | -0.19 | 1.766 | 0.632 | 48.05 | 12.2 |
| 7.6 | 2.25 | 2.01 | 2.24 | 0.16 | 0.01 | -0.01 | 2.38 | 2.39 | 2.90 | -0.15 | 0.12 | -0.38 | 1.661 | 0.770 | 59.29 | 13.4 |
| 7.7 | 1.99 | 2.38 | 1.67 | 0.23 | -0.15 | 0.31 | 2.36 | 1.93 | 2.56 | -0.09 | 0.07 | -0.23 | 1.590 | 0.718 | 56.00 | 12.4 |
| 7.8 | 2.14 | 2.81 | 2.07 | 0.31 | -0.09 | 0.28 | 2.48 | 2.48 | 2.78 | 0.05 | 0.46 | -0.19 | 1.707 | 0.756 | 59.75 | 13.8 |
| 7.9 | 2.11 | 2.38 | 2.19 | -0.04 | -0.34 | -0.07 | 2.37 | 2.32 | 2.58 | 0.11 | -0.04 | 0.20 | 1.660 | 0.729 | 58.39 | 12.8 |
| 8.0 | 2.09 | 2.14 | 2.10 | 0.02 | -0.13 | -0.08 | 2.31 | 2.59 | 3.15 | 0.17 | 0.12 | 0.01 | 1.661 | 0.808 | 65.54 | 14.1 |
| 8.1 | 2.19 | 2.13 | 1.31 | 0.09 | -0.13 | -0.30 | 2.28 | 2.58 | 2.59 | 0.14 | 0.16 | 0.11 | 1.580 | 0.786 | 64.55 | 13.5 |
| 8.2 | 1.84 | 1.72 | 1.21 | -0.09 | -0.20 | -0.17 | 2.24 | 2.56 | 2.33 | 0.09 | -0.08 | -0.03 | 1.492 | 0.797 | 66.25 | 13.0 |
| 8.3 | 2.10 | 1.60 | 1.37 | -0.13 | -0.17 | -0.05 | 2.07 | 2.00 | 1.99 | -0.16 | -0.07 | -0.04 | 1.470 | 0.687 | 57.82 | 10.7 |
| 8.4 | 1.97 | 1.59 | 1.32 | -0.11 | -0.02 | -0.21 | 2.21 | 2.13 | 2.08 | 0.08 | -0.04 | -0.07 | 1.468 | 0.729 | 62.03 | 11.5 |
| 8.5 | 1.96 | 1.77 | 1.66 | -0.23 | -0.12 | 0.03 | 2.54 | 2.55 | 2.25 | 0.10 | 0.08 | -0.16 | 1.554 | 0.787 | 67.76 | 13.0 |
| 8.6 | 1.81 | 1.61 | 1.49 | -0.25 | 0.01 | -0.04 | 2.11 | 2.15 | 1.86 | -0.13 | -0.21 | -0.16 | 1.459 | 0.698 | 60.87 | 10.7 |
| 8.7 | 1.65 | 1.39 | 1.32 | -0.11 | 0.02 | 0.11 | 2.34 | 2.21 | 2.23 | -0.04 | -0.03 | -0.11 | 1.439 | 0.786 | 69.27 | 12.4 |
| 8.8 | 1.59 | 1.42 | 1.50 | -0.16 | 0.07 | 0.04 | 2.26 | 2.29 | 2.27 | -0.12 | 0.00 | -0.20 | 1.454 | 0.781 | 69.70 | 12.3 |
| 8.9 | 1.46 | 1.34 | 1.42 | -0.01 | -0.10 | 0.11 | 2.17 | 2.18 | 2.23 | 0.08 | -0.12 | -0.07 | 1.415 | 0.774 | 69.84 | 12.0 |
| 9.0 | 1.53 | 1.35 | 1.08 | -0.14 | 0.22 | -0.03 | 2.37 | 2.14 | 2.32 | -0.03 | -0.16 | -0.10 | 1.405 | 0.810 | 73.90 | 12.9 |
| 9.1 | 1.54 | 1.20 | 1.30 | -0.20 | 0.01 | 0.12 | 2.06 | 1.98 | 1.64 | -0.02 | -0.03 | -0.10 | 1.355 | 0.699 | 64.50 | 10.3 |
| 9.2 | 1.48 | 1.36 | 1.34 | -0.03 | -0.01 | 0.05 | 2.32 | 1.74 | 1.72 | -0.12 | 0.00 | -0.08 | 1.373 | 0.702 | 65.46 | 10.3 |
| 9.3 | 1.25 | 1.46 | 1.50 | 0.06 | -0.06 | 0.13 | 2.00 | 1.61 | 1.71 | -0.14 | -0.14 | -0.15 | 1.354 | 0.655 | 61.78 | 9.4 |
| 9.4 | 1.36 | 1.54 | 1.49 | -0.03 | 0.02 | 0.19 | 1.93 | 1.50 | 1.88 | -0.13 | -0.09 | -0.10 | 1.370 | 0.645 | 61.49 | 9.3 |
| 9.5 | 1.24 | 1.62 | 1.37 | 0.02 | 0.06 | 0.07 | 2.01 | 1.93 | 1.88 | -0.12 | -0.13 | 0.01 | 1.379 | 0.703 | 67.72 | 10.4 |
| 9.6 | 1.30 | 1.39 | 1.37 | 0.05 | -0.04 | 0.08 | 1.75 | 1.84 | 1.59 | 0.00 | -0.09 | 0.02 | 1.332 | 0.649 | 63.16 | 9.1 |
| 9.7 | 1.13 | 1.39 | 1.23 | -0.03 | 0.08 | 0.14 | 1.66 | 1.94 | 1.67 | -0.06 | -0.02 | -0.02 | 1.306 | 0.674 | 66.28 | 9.5 |
| 9.8 | 1.30 | 1.28 | 1.34 | 0.04 | 0.13 | 0.04 | 1.71 | 1.83 | 1.73 | -0.09 | -0.04 | 0.07 | 1.322 | 0.664 | 65.98 | 9.4 |
| 9.9 | 1.20 | 1.55 | 1.23 | 0.14 | 0.15 | 0.08 | 1.51 | 1.77 | 1.63 | -0.13 | 0.02 | 0.05 | 1.310 | 0.624 | 62.62 | 8.6 |
| 10.0 | 1.34 | 1.24 | 1.35 | 0.06 | 0.00 | -0.13 | 1.65 | 1.69 | 1.68 | 0.02 | 0.11 | -0.07 | 1.310 | 0.638 | 64.71 | 8.8 |
| 10.1 | 1.13 | 1.33 | 1.27 | 0.06 | -0.02 | 0.05 | 1.57 | 1.57 | 1.62 | -0.03 | 0.02 | -0.12 | 1.277 | 0.622 | 63.67 | 8.4 |
| 10.2 | 1.25 | 1.35 | 1.21 | 0.03 | 0.06 | 0.11 | 1.35 | 1.36 | 1.51 | 0.04 | -0.04 | 0.00 | 1.257 | 0.559 | 57.75 | 7.1 |
| 10.3 | 1.16 | 1.35 | 1.22 | 0.06 | 0.02 | 0.01 | 1.43 | 1.54 | 1.50 | 0.05 | -0.05 | -0.06 | 1.262 | 0.590 | 61.61 | 7.6 |
| 10.4 | 1.45 | 1.35 | 1.27 | 0.03 | 0.09 | 0.08 | 1.41 | 1.52 | 1.47 | -0.02 | 0.00 | -0.04 | 1.295 | 0.566 | 59.66 | 7.3 |
| 10.5 | 1.29 | 1.31 | 1.31 | 0.07 | 0.11 | 0.07 | 1.43 | 1.47 | 1.32 | 0.07 | 0.02 | -0.03 | 1.269 | 0.554 | 58.98 | 7.0 |
| 10.6 | 1.27 | 1.33 | 1.43 | 0.06 | -0.02 | 0.15 | 1.31 | 1.46 | 1.44 | 0.01 | 0.08 | 0.09 | 1.283 | 0.546 | 58.71 | 6.9 |
| 10.7 | 1.34 | 1.31 | 1.22 | -0.01 | -0.03 | -0.03 | 1.17 | 1.25 | 1.27 | 0.05 | -0.02 | 0.06 | 1.240 | 0.496 | 53.77 | 5.8 |
| 10.8 | 1.37 | 1.49 | 1.54 | 0.06 | 0.12 | 0.06 | 1.20 | 1.19 | 1.24 | -0.01 | 0.01 | 0.01 | 1.298 | 0.466 | 50.98 | 5.6 |
| 10.9 | 1.48 | 1.48 | 1.26 | 0.02 | 0.06 | 0.02 | 1.17 | 1.37 | 1.25 | 0.00 | 0.13 | -0.08 | 1.283 | 0.492 | 54.32 | 5.9 |
| 11.0 | 1.46 | 1.45 | 1.40 | 0.05 | -0.04 | 0.02 | 1.25 | 1.14 | 1.14 | 0.04 | 0.08 | 0.04 | 1.284 | 0.458 | 51.08 | 5.4 |
| 11.1 | 1.51 | 1.53 | 1.46 | -0.03 | -0.04 | 0.04 | 1.06 | 1.09 | 1.16 | 0.00 | 0.01 | -0.01 | 1.296 | 0.425 | 47.78 | 4.9 |
| 11.2 | 1.64 | 1.64 | 1.45 | 0.00 | -0.04 | 0.04 | 1.17 | 1.26 | 1.17 | 0.03 | -0.02 | 0.03 | 1.333 | 0.450 | 51.13 | 5.6 |
| 11.3 | 1.61 | 1.63 | 1.62 | 0.00 | -0.03 | -0.01 | 1.00 | 1.12 | 0.91 | 0.12 | 0.03 | 0.02 | 1.327 | 0.381 | 43.59 | 4.6 |
| 11.4 | 1.73 | 1.65 | 1.80 | -0.08 | -0.02 | 0.06 | 1.25 | 1.19 | 1.07 | 0.00 | -0.05 | -0.01 | 1.380 | 0.423 | 48.88 | 5.6 |
| 11.5 | 1.62 | 1.77 | 1.70 | -0.04 | 0.02 | -0.02 | 1.05 | 1.06 | 1.07 | -0.05 | -0.04 | -0.02 | 1.359 | 0.390 | 45.48 | 4.9 |
| 11.6 | 1.80 | 1.77 | 1.77 | 0.10 | 0.07 | 0.02 | 0.96 | 1.08 | 1.01 | 0.03 | 0.01 | 0.02 | 1.385 | 0.367 | 43.19 | 4.9 |
| 11.7 | 1.88 | 1.96 | 1.88 | -0.08 | -0.04 | 0.01 | 0.94 | 1.04 | 1.03 | -0.02 | 0.02 | -0.04 | 1.425 | 0.352 | 41.79 | 5.1 |
| 11.8 | 1.94 | 1.98 | 1.97 | 0.03 | -0.01 | 0.09 | 1.05 | 1.00 | 0.98 | -0.06 | -0.02 | 0.01 | 1.444 | 0.350 | 41.81 | 5.3 |
| 11.9 | 2.14 | 2.16 | 2.11 | 0.08 | 0.02 | 0.00 | 0.93 | 1.06 | 0.97 | 0.01 | -0.04 | -0.01 | 1.499 | 0.329 | 39.65 | 5.6 |
| 12.0 | 2.22 | 2.16 | 2.21 | 0.05 | 0.00 | 0.04 | 1.01 | 1.09 | 1.02 | 0.01 | 0.02 | -0.03 | 1.521 | 0.342 | 41.59 | 6.0 |
| 12.1 | 2.38 | 2.25 | 2.29 | -0.03 | 0.04 | 0.05 | 1.14 | 1.29 | 1.07 | 0.04 | 0.03 | 0.06 | 1.564 | 0.373 | 45.73 | 6.8 |
| 12.2 | 2.41 | 2.16 | 2.36 | -0.03 | 0.01 | 0.03 | 1.29 | 1.33 | 1.25 | 0.04 | -0.03 | -0.10 | 1.574 | 0.410 | 50.68 | 7.4 |
| 12.3 | 2.42 | 2.45 | 2.49 | -0.05 | 0.10 | 0.12 | 1.32 | 1.27 | 1.49 | 0.02 | 0.03 | -0.02 | 1.621 | 0.419 | 52.22 | 8.0 |
| 12.4 | 2.65 | 2.55 | 2.56 | 0.06 | 0.02 | 0.14 | 1.63 | 1.56 | 1.65 | -0.06 | 0.00 | 0.07 | 1.678 | 0.480 | 60.35 | 9.3 |
| 12.5 | 2.53 | 2.49 | 2.57 | -0.04 | 0.05 | 0.01 | 1.71 | 1.57 | 1.69 | 0.03 | 0.04 | 0.05 | 1.666 | 0.497 | 62.94 | 9.4 |
| 12.6 | 2.43 | 2.49 | 2.45 | 0.03 | 0.02 | 0.11 | 1.84 | 1.73 | 1.75 | 0.00 | -0.01 | 0.07 | 1.656 | 0.535 | 68.32 | 9.8 |
| 12.7 | 2.56 | 2.54 | 2.57 | 0.00 | 0.02 | 0.07 | 1.79 | 1.83 | 2.03 | 0.02 | -0.02 | 0.08 | 1.692 | 0.557 | 71.65 | 10.4 |
| 12.8 | 2.31 | 2.52 | 2.44 | 0.05 | -0.09 | 0.03 | 2.03 | 2.04 | 1.93 | -0.13 | 0.05 | 0.11 | 1.668 | 0.600 | 77.87 | 10.8 |
| 13.0 | 2.35 | 2.22 | 2.30 | 0.00 | 0.15 | 0.03 | 2.21 | 2.34 | 2.29 | 0.09 | -0.11 | 0.10 | 1.662 | 0.686 | 90.38 | 12.1 |
| 13.5 | 2.23 | 1.86 | 2.03 | -0.18 | -0.04 | -0.01 | 2.60 | 2.66 | 2.60 | -0.01 | 0.10 | 0.08 | 1.638 | 0.800 | 109.49 | 13.8 |
| 14.0 | 1.89 | 1.74 | 1.87 | -0.08 | 0.09 | -0.05 | 3.23 | 2.82 | 2.75 | -0.03 | 0.19 | -0.01 | 1.627 | 0.902 | 128.02 | 15.6 |
| 14.5 | 0.87 | 0.86 | 1.04 | 0.05 | -0.08 | -0.01 | 2.89 | 2.83 | 2.77 | -0.06 | 0.02 | 0.05 | 1.397 | 1.013 | 148.94 | 17.5 |
| 15.0 | 0.40 | 0.63 | 0.53 | -0.04 | -0.11 | -0.02 | 2.89 | 2.67 | 2.98 | 0.07 | -0.14 | -0.02 | 1.307 | 1.090 | 165.70 | 19.7 |
| 15.5 | 0.04 | 0.15 | 0.23 | -0.15 | 0.02 | -0.09 | 2.43 | 2.22 | 2.30 | 0.04 | -0.02 | -0.08 | 1.110 | 1.044 | 164.08 | 19.9 |
| 16.0 | 0.08 | 0.13 | 0.04 | 0.03 | 0.00 | 0.02 | 2.01 | 2.03 | 1.94 | 0.06 | -0.08 | 0.07 | 1.019 | 0.978 | 158.60 | 19.0 |
| 16.5 | 0.19 | 0.24 | 0.07 | 0.05 | -0.09 | -0.02 | 1.89 | 1.89 | 2.05 | -0.03 | -0.02 | 0.10 | 1.028 | 0.945 | 158.03 | 17.8 |
| 17.0 | -0.07 | 0.10 | -0.08 | 0.04 | 0.01 | -0.02 | 1.71 | 1.79 | 1.77 | -0.06 | -0.01 | -0.03 | 0.932 | 0.942 | 162.27 | 19.3 |
| 17.5 | -0.13 | -0.13 | -0.02 | -0.03 | 0.01 | 0.02 | 1.67 | 1.76 | 1.78 | -0.07 | -0.06 | -0.02 | 0.907 | 0.958 | 169.86 | 20.4 |
| 18.0 | -0.11 | -0.10 | -0.24 | -0.03 | 0.02 | 0.00 | 1.58 | 1.62 | 1.62 | -0.08 | -0.04 | 0.03 | 0.855 | 0.939 | 171.26 | 20.9 |
| 18.5 | -0.34 | -0.34 | -0.41 | 0.10 | 0.07 | 0.01 | 1.51 | 1.45 | 1.40 | 0.03 | 0.04 | 0.00 | 0.752 | 0.965 | 180.93 | 24.9 |

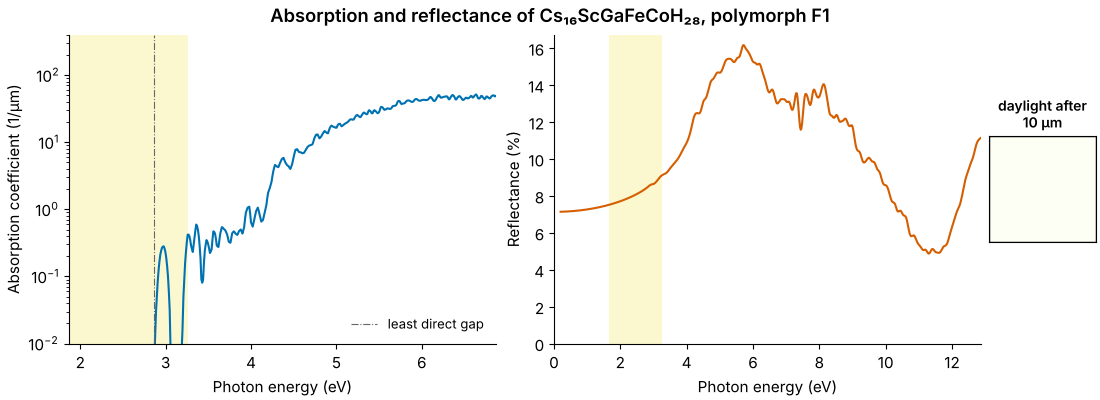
The absorption coefficient of the mean permittivity (left), and the reflectance face on as a mean over polarisations, smoothed by 0.05 eV (middle), moved up by 1.28 eV to HSE06's gap. Yellow marks the visible range. The square is the colour of daylight after 10 µm of the crystal, with no loss to reflection.

Daylight that has passed 10 µm of the crystal has the CIELAB coordinates L* 100, a* -3, b* 6, which is pale yellow-green. With no shift it has L* 50, a* 14, b* 60, which is yellow. Daylight and the eye are the CIE's standards, D65 and the observer of 1931.

These are the most prominent peaks of the mean ε₂ between bands below 13 eV, after smoothing by 0.1 eV. The shares are those of the transitions within 0.25 eV of each, by the shells on which they start and end.

| Energy (eV) | ε₂ | Largest shares |
| --- | --- | --- |
| 6.14 | 2.76 | H s → Cs d 22% and H s → Sc d 9% |
| 8.06 | 2.55 | H s → Cs d 31% |

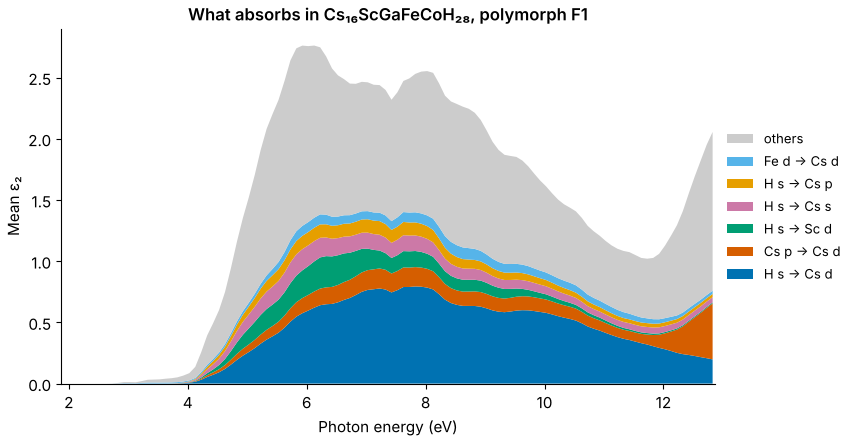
The mean ε₂, moved up by 1.28 eV to HSE06's gap, smoothed by 0.1 eV and split by the shells on which its transitions start and end. The shares are those at the coarser mesh's points, by the states' weights in the atoms' spheres.

#### Energy loss and films

A fast electron loses energy in proportion to −Im(1/ε), which peaks at a plasmon, where ε₁ passes through zero. A peak at which ε₁ stays far from zero comes from transitions between bands, and the main plasmon can lie above the range shown. Local fields, which are left out, move such peaks, and transitions above 30 eV count here only by their static part. The curve is highest near the end of its range, and isn't reliable there, since local fields can damp such a rise strongly and the calculated bands are running out.

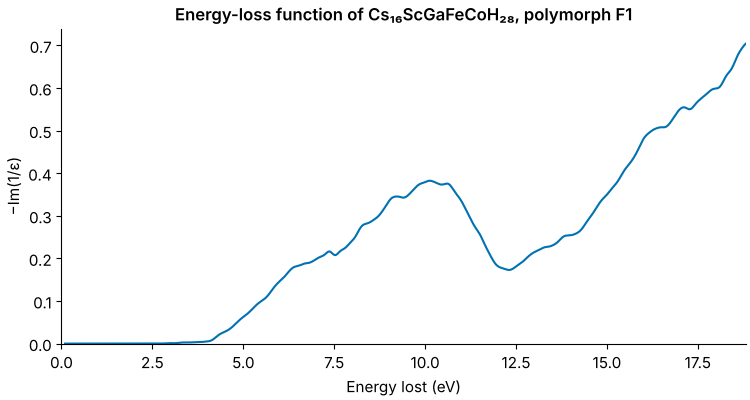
The loss function of the mean permittivity, as fast electrons would see it at small angles, moved up by 1.28 eV to HSE06's gap, smoothed by 0.1 eV.

| Peak (eV) | −Im(1/ε) | ε₁ there | ε₂ there |
| --- | --- | --- | --- |
| 10.12 | 0.38 | 1.22 | 1.55 |

A free-standing film of thickness d passes the share |(1 − r²) e^(iδ) / (1 − r² e^(2iδ))|² of the light, with r = (√ε − 1)/(√ε + 1) and δ = 2π √ε d/λ. The table gives it in %, for the mean permittivity.

| Wavelength (nm) | 50 nm | 200 nm | 1000 nm |
| --- | --- | --- | --- |
| 193 | 8.2 | 0.0 | 0.0 |
| 248 | 37.3 | 2.9 | 0.0 |
| 355 | 67.8 | 86.8 | 54.6 |
| 405 | 71.0 | 88.7 | 97.7 |
| 486 | 75.4 | 72.2 | 73.9 |
| 589 | 80.6 | 88.4 | 99.8 |
| 656 | 83.3 | 98.1 | 76.4 |
| 1064 | 92.4 | 79.0 | 83.7 |
| 1550 | 96.2 | 75.4 | 86.6 |
| 2500 | 98.5 | 83.7 | 77.5 |

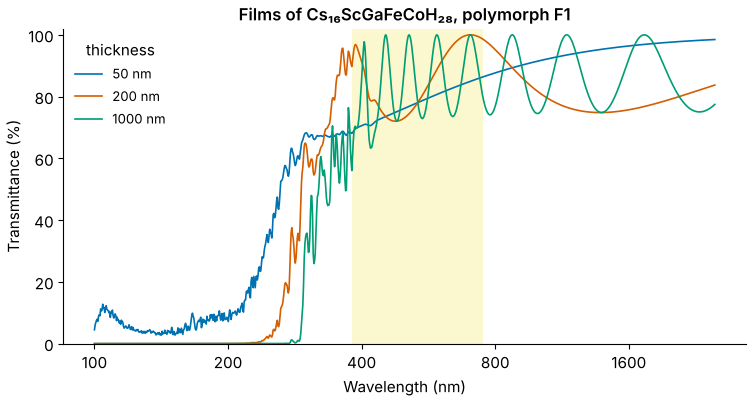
The transmittance of free-standing films of fine grains, with their interference fringes, moved up by 1.28 eV to HSE06's gap. Yellow marks the visible range.

#### Refractive index

Under the gap the principal indices are the roots of the tensor's eigenvalues, and the birefringence is the greatest less the least. The lattice's part, which lowers the index in the infrared, is left out.

| Wavelength (nm) | Least | Middle | Greatest | Mean | Birefringence |
| --- | --- | --- | --- | --- | --- |
| 486 | 1.793 | 1.800 | 1.804 | 1.799 | 0.011 |
| 589 | 1.768 | 1.774 | 1.779 | 1.774 | 0.011 |
| 656 | 1.759 | 1.764 | 1.769 | 1.764 | 0.011 |
| 1064 | 1.736 | 1.742 | 1.746 | 1.741 | 0.010 |
| 1550 | 1.730 | 1.735 | 1.740 | 1.735 | 0.010 |
| 2500 | 1.726 | 1.731 | 1.736 | 1.731 | 0.010 |
| 5000 | 1.725 | 1.729 | 1.734 | 1.729 | 0.010 |

The Abbe number is (n₅₈₉ − 1)/(n₄₈₆ − n₆₅₆) = 0.7736/0.03513 = 22. Infrared phonons and excitons, which are missing, would both lower it.

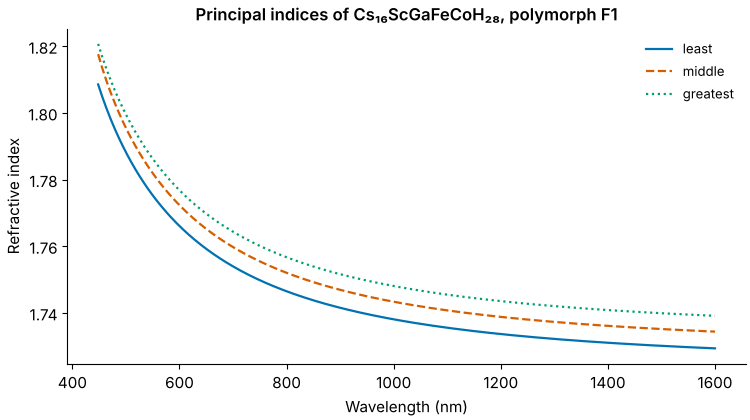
The three principal refractive indices where the crystal doesn't absorb by direct transitions, moved up by 1.28 eV to HSE06's gap. The lattice's part is left out.

Up to 2.15 eV the mean permittivity fits Sellmeier's form n² = 1.8757 + 1.1132 λ²/(λ² − 0.04279), with λ in µm, and misses by 2.7e-05 as a root mean square. From it come the group index, n − λ dn/dλ, and the dispersion of the group velocity, λ³/(2πc²) d²n/dλ². The lattice's part, which turns the dispersion negative in the infrared, is left out.

| Wavelength (nm) | Index | Group index | Dispersion (fs²/mm) |
| --- | --- | --- | --- |
| 589 | 1.774 | 1.874 | 368 |
| 656 | 1.764 | 1.841 | 305 |
| 1064 | 1.741 | 1.768 | 155 |
| 1550 | 1.735 | 1.747 | 100 |
| 2500 | 1.731 | 1.736 | 60 |

#### As a solar absorber

A film of thickness d with a mirror behind it absorbs the share 1 − exp(−2αd) of each energy in the standard spectrum AM1.5G (ASTM G173, 1000 W/m²), which gives its short-circuit current J. Its dark current is taken as the emission of a perfect absorber with its gap of 2.8656 eV, without spin–orbit coupling, at 300 K: J₀ = 2πq (kT)³ (x² + 2x + 2) exp(−x)/(h³c²) = 2.48e-42 mA/cm², with q the electron's charge and x the gap over kT. So a weak edge lowers the current, and isn't allowed to raise the open-circuit voltage, V = kT ln(J/J₀ + 1)/q. The efficiency is the greatest power on the diode's curve, J × V × the fill factor, over the sunlight's. All the sunlight above the gap would give 2.6 mA/cm² and 6.2%, which is Shockley and Queisser's limit. Defects, reflection and transport are left out.

| Thickness (nm) | J (mA/cm²) | Share of the light above the gap (%) | V (V) | Fill factor | Efficiency (%) |
| --- | --- | --- | --- | --- | --- |
| 50 | 0.05 | 2 | 2.400 | 0.941 | 0.1 |
| 100 | 0.10 | 4 | 2.418 | 0.941 | 0.2 |
| 200 | 0.20 | 7 | 2.435 | 0.942 | 0.5 |
| 500 | 0.45 | 17 | 2.456 | 0.942 | 1.0 |
| 1000 | 0.77 | 29 | 2.470 | 0.942 | 1.8 |
| 2000 | 1.18 | 45 | 2.481 | 0.943 | 2.8 |
| 5000 | 1.68 | 64 | 2.490 | 0.943 | 3.9 |

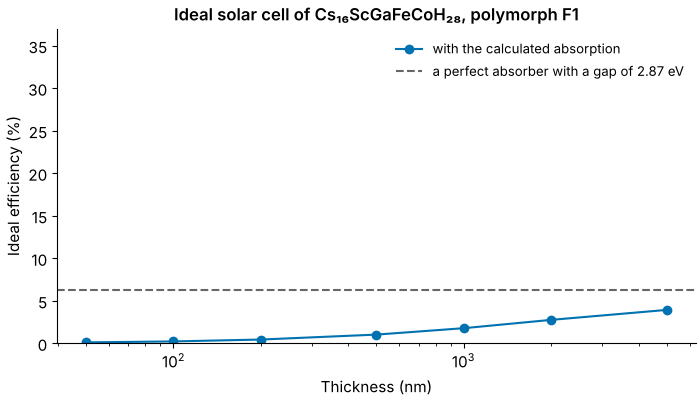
An ideal solar cell's efficiency against the film's thickness, with two passes of the light and a perfect absorber's dark current.

#### Error bars

Each value was found again from the coarser mesh's spectrum, and with the gap raised by its own error bar. Its error bar is the root of the sum of the two changes' squares. That covers the sampling of the Brillouin zone alone, and not along a₂, where both meshes have the same count. The last column has each value with r²SCAN+rVV10+U's own gap, and so shows how much it hangs on the functional. Neither covers excitons, local fields or the lattice's motion.

|  | Finer mesh | Coarser mesh | Gap raised by its error bar | ± | With no shift |
| --- | --- | --- | --- | --- | --- |
| Mean electronic permittivity after the shift | 2.989 | 2.984 | 2.982 | 0.008 | 3.344 |
| Least principal permittivity | 2.972 | 2.968 | 2.965 | 0.008 | 3.322 |
| Greatest principal permittivity | 3.005 | 3.001 | 2.998 | 0.008 | 3.365 |
| Mean index at 589 nm | 1.7736 | 1.7721 | 1.7709 | 0.0030 | – |
| Birefringence at 589 nm without local fields | 0.0108 | 0.0109 | 0.0107 | 0.0001 | – |
| Abbe number | 22.0 | 22.0 | 22.4 | 0.3 | – |
| Energy at which absorption first reaches 1 per µm (eV) | 3.952 | 4.067 | 3.982 | 0.118 | 2.913 |
| Absorption 0.5 eV above the least direct gap (1/µm) | 0.57 | 0.52 | 0.56 | 0.05 | 0.35 |
| Absorption 1 eV above the least direct gap (1/µm) | 0.48 | 0.52 | 0.50 | 0.04 | 0.32 |
| Ideal solar efficiency of a 500 nm film (%) | 1.03 | 1.02 | 0.98 | 0.05 | 6.73 |
| Ideal solar efficiency of a 2 µm film (%) | 2.76 | 2.81 | 2.66 | 0.12 | 14.30 |
| Solar limit of a perfect absorber with the same gap (%) | 6.22 | 6.22 | 5.89 | 0.33 | 30.74 |
| Reflectance at 589 nm (%) | 7.78 | 7.76 | 7.74 | 0.04 | 9.87 |

The error bar of HSE06's gaps is the 0.0306 eV between its two meshes, and covers the mesh alone.

#### Limits

The shift rests on HSE06. Another hybrid can give another gap, which the error bars don't cover.

Local fields differ between the axes, so they can change the birefringence by far more than its error bar here. A self-consistent response to a field includes them, and this spectrum doesn't.

Transitions within an open shell (d–d or f–f), which are weak but can set a crystal's colour, aren't described by independent electrons. Nor are the multiplets and the pull of a hole left in such a shell, so an edge that starts on one is rough.





Further known sources of error: the limited number of empty bands.

## Carrier masses of Cs16ScGaFeCoH28 (F1)

The bands are VASP's, in r²SCAN, with a Hubbard U where the polymorph has one.

The values are those of one ordering, F1-1, which stands for 94% of the polymorph at 300 K. The other orderings are left out, and so is the scattering by disorder.

### The bands

The cell, in Å, is the one relaxed in r²SCAN+rVV10, with 48 atoms. Tensors below are in its Cartesian frame, directions in square brackets are the nearest short multiples of its vectors, within 8°, and k-points are fractions of its reciprocal vectors.

```
   10.9020     0.0192     0.0082
   -1.5139    11.0419    -0.0258
   -5.2221    -4.5140     8.9820
```

The density was found in r²SCAN+U without spin–orbit coupling, in VASP, with plane waves to 500 eV on a 3×3×3 mesh. rVV10, which serves the forces, is left out. U − J is 1.5 eV on Fe d, as fixed by matching HSE06's moment in this compound. The moments were started parallel, which needn't be the lowest order, and the cell ended with 1.0 μB. The relaxed orderings of this polymorph have up to 5 in as many atoms, but this ordering had no larger a moment when it was relaxed than it has here. That state is kept at every temperature. That parts the two spins' edges by 711 meV for holes and 1 meV for electrons. Once heat disorders the moments both spins would count alike, which can double a band's effective density of states and add up to (k/e) ln 2 to the size of its Seebeck coefficient.

VASP printed these iterations, with the energy, its change and the residuals:

```
       N       E                     dE             d eps       ncg     rms          rms(c)
DAV:   1     0.248950081666E+04    0.24895E+04   -0.84089E+04 11265   0.126E+03
DAV:   2    -0.202198507984E+03   -0.26917E+04   -0.25456E+04 16695   0.598E+02
DAV:   3    -0.652673715623E+03   -0.45048E+03   -0.44606E+03 18045   0.231E+02
DAV:   4    -0.676501304911E+03   -0.23828E+02   -0.23703E+02 16110   0.566E+01
DAV:   5    -0.677613386921E+03   -0.11121E+01   -0.11079E+01 15450   0.148E+01
DAV:   6    -0.677705569005E+03   -0.92182E-01   -0.91779E-01 15015   0.399E+00    0.459E+01
DAV:   7    -0.605420587674E+03    0.72285E+02   -0.11319E+02 16170   0.101E+02    0.289E+01
DAV:   8    -0.598792480696E+03    0.66281E+01   -0.16680E+01 17160   0.607E+01    0.234E+01
DAV:   9    -0.590272620869E+03    0.85199E+01   -0.40553E+01 15150   0.255E+01    0.151E+01
DAV:  10    -0.590116686663E+03    0.15593E+00   -0.81257E+00 16350   0.171E+01    0.107E+01
DAV:  11    -0.590115150837E+03    0.15358E-02   -0.14127E+00 16515   0.727E+00    0.629E+00
DAV:  12    -0.590236035348E+03   -0.12088E+00   -0.84016E-01 16350   0.677E+00    0.307E+00
DAV:  13    -0.590214305583E+03    0.21730E-01   -0.36059E-01 16500   0.635E+00    0.191E+00
DAV:  14    -0.590201918834E+03    0.12387E-01   -0.15106E-01 16245   0.163E+00    0.870E-01
DAV:  15    -0.590196356409E+03    0.55624E-02   -0.51310E-02 16185   0.148E+00    0.686E-01
DAV:  16    -0.590198016509E+03   -0.16601E-02   -0.12328E-02 16200   0.351E-01    0.628E-01
DAV:  17    -0.590198249022E+03   -0.23251E-03   -0.13452E-02 14325   0.566E-01    0.287E-01
DAV:  18    -0.590198113483E+03    0.13554E-03   -0.28399E-03 16110   0.280E-01    0.140E-01
DAV:  19    -0.590198448492E+03   -0.33501E-03   -0.10581E-03 12600   0.152E-01    0.116E-01
DAV:  20    -0.590198974721E+03   -0.52623E-03   -0.23865E-03 12960   0.238E-01    0.888E-02
DAV:  21    -0.590199354097E+03   -0.37938E-03   -0.14746E-03 12390   0.200E-01    0.819E-02
DAV:  22    -0.590199801736E+03   -0.44764E-03   -0.24388E-03 12960   0.253E-01    0.703E-02
DAV:  23    -0.590200202590E+03   -0.40085E-03   -0.36825E-03 12585   0.297E-01    0.729E-02
DAV:  24    -0.590200472647E+03   -0.27006E-03   -0.18484E-03 13140   0.220E-01    0.568E-02
DAV:  25    -0.590200579607E+03   -0.10696E-03   -0.78183E-03 12570   0.404E-01    0.464E-02
DAV:  26    -0.590200799215E+03   -0.21961E-03   -0.28049E-03 13260   0.254E-01    0.353E-02
DAV:  27    -0.590200950678E+03   -0.15146E-03   -0.11334E-04 10965   0.627E-02    0.233E-02
DAV:  28    -0.590200957120E+03   -0.64417E-05   -0.22630E-05  8640   0.550E-02
   1 F= -.59020096E+03 E0= -.59020096E+03  d E =-.527197E-19  mag=     0.9999
```

Transport needs the bands' slopes within a few kT of each edge, which a uniform mesh smooths over where a valley is narrow. So the levels were found on a 6×4×6 mesh. No band bends sharply enough near an edge to need a finer spacing there. The mesh has 76 distinct k-points. 10 valence and 23 conduction levels come within 1.2 eV of the edges, and BoltzTraP2 fitted each by a Fourier series that reaches 104 Å in real space. The density, the levels and the fit took 3438 s on 60 CPUs (AMD EPYC).

These are the levels in eV that VASP returned at those k-points, beginning with the nearest to either edge. V1 is the highest valence level and C1 the lowest conduction level.

| k | V3 | V2 | V1 | C1 | C2 | C3 |
| --- | --- | --- | --- | --- | --- | --- |
| (0.5, 0, 0.5) | 1.5800 | 2.2603 | 2.2955 | 3.9460 | 3.9473 | 4.2826 |
| (0.5, 0.5, 0) | 1.5847 | 2.2627 | 2.2956 | 4.1018 | 4.1040 | 4.2770 |
| (0.5, 0.25, 0.167) | 1.5827 | 2.2626 | 2.2954 | 4.0326 | 4.0353 | 4.3209 |
| (0.5, 0.25, 0.333) | 1.5817 | 2.2606 | 2.2953 | 3.9840 | 3.9891 | 4.3357 |
| (0.333, 0.25, 0.333) | 1.5809 | 2.2626 | 2.2951 | 3.9932 | 3.9975 | 4.3311 |
| (0.5, 0, 0.333) | 1.5798 | 2.2613 | 2.2950 | 3.9768 | 3.9797 | 4.2970 |
| (0.5, 0.5, 0.167) | 1.5835 | 2.2619 | 2.2950 | 4.0879 | 4.0943 | 4.2970 |
| (0.333, 0.5, 0.167) | 1.5830 | 2.2627 | 2.2949 | 4.0801 | 4.0865 | 4.3119 |
| (0.333, 0, −0.333) | 1.5792 | 2.2600 | 2.2948 | 3.9789 | 3.9806 | 4.2886 |
| (0.333, 0.25, 0.5) | 1.5801 | 2.2605 | 2.2948 | 3.9850 | 3.9926 | 4.3177 |
| (0.333, 0.5, 0) | 1.5825 | 2.2618 | 2.2948 | 4.1001 | 4.1048 | 4.3122 |
| (0.333, −0.25, −0.167) | 1.5812 | 2.2605 | 2.2947 | 4.0260 | 4.0309 | 4.3489 |
| (0.5, 0.25, 0) | 1.5819 | 2.2635 | 2.2947 | 4.1140 | 4.1152 | 4.2655 |
| (0.333, 0, 0.5) | 1.5785 | 2.2611 | 2.2946 | 3.9546 | 3.9572 | 4.3120 |
| (0.333, 0.25, 0.167) | 1.5803 | 2.2636 | 2.2946 | 4.0667 | 4.0671 | 4.3135 |
| (0.333, −0.25, 0) | 1.5817 | 2.2622 | 2.2946 | 4.0742 | 4.0791 | 4.3208 |
| (0.333, 0, −0.167) | 1.5790 | 2.2610 | 2.2944 | 4.0435 | 4.0465 | 4.2912 |
| (0.5, 0.25, 0.5) | 1.5798 | 2.2597 | 2.2944 | 3.9933 | 4.0013 | 4.3328 |
| (0.333, 0.5, 0.333) | 1.5815 | 2.2619 | 2.2942 | 4.0579 | 4.0700 | 4.3227 |
| (0.5, 0, 0.167) | 1.5794 | 2.2633 | 2.2942 | 4.0585 | 4.0647 | 4.3033 |
| (0.333, 0.25, −0.333) | 1.5789 | 2.2595 | 2.2940 | 4.0420 | 4.0520 | 4.2934 |
| (0.333, −0.25, −0.333) | 1.5794 | 2.2596 | 2.2940 | 4.0007 | 4.0067 | 4.3643 |
| (0.333, 0.5, −0.167) | 1.5807 | 2.2602 | 2.2939 | 4.0953 | 4.1046 | 4.3334 |
| (0.167, 0.25, 0.5) | 1.5781 | 2.2622 | 2.2938 | 3.9937 | 4.0014 | 4.3320 |
| (0.333, 0.25, 0) | 1.5793 | 2.2627 | 2.2938 | 4.1510 | 4.1571 | 4.2496 |
| (0.5, 0.25, −0.167) | 1.5802 | 2.2627 | 2.2938 | 4.1359 | 4.1415 | 4.2573 |
| (0.5, 0.5, 0.333) | 1.5810 | 2.2601 | 2.2938 | 4.0655 | 4.0791 | 4.3520 |
| (0.167, 0.5, 0.167) | 1.5793 | 2.2617 | 2.2937 | 4.0778 | 4.0876 | 4.3699 |
| (0.167, 0.5, 0.333) | 1.5798 | 2.2626 | 2.2937 | 4.0383 | 4.0518 | 4.3692 |
| (0.333, 0, 0.333) | 1.5778 | 2.2633 | 2.2937 | 3.9957 | 4.0021 | 4.3557 |
| (0.333, −0.25, 0.167) | 1.5804 | 2.2633 | 2.2937 | 4.1149 | 4.1210 | 4.2715 |
| (0.5, 0, 0) | 1.5793 | 2.2644 | 2.2937 | 4.1525 | 4.1563 | 4.2011 |
| (0.167, 0.25, −0.333) | 1.5781 | 2.2601 | 2.2936 | 4.0334 | 4.0427 | 4.2940 |
| (0.333, 0, 0) | 1.5784 | 2.2630 | 2.2936 | 4.1231 | 4.1247 | 4.2485 |
| (0.5, 0.25, −0.333) | 1.5791 | 2.2607 | 2.2936 | 4.0539 | 4.0651 | 4.3330 |
| (0.167, 0, −0.167) | 1.5774 | 2.2595 | 2.2935 | 4.0484 | 4.0500 | 4.2904 |
| (0.167, 0.25, 0.333) | 1.5771 | 2.2634 | 2.2935 | 4.0227 | 4.0279 | 4.3606 |
| (0.167, −0.25, 0) | 1.5788 | 2.2601 | 2.2935 | 4.0684 | 4.0762 | 4.3500 |
| (0.333, 0.25, −0.167) | 1.5786 | 2.2607 | 2.2935 | 4.1208 | 4.1294 | 4.2900 |
| (0.167, 0, −0.333) | 1.5765 | 2.2606 | 2.2934 | 3.9975 | 4.0000 | 4.3166 |
| (0.167, 0.5, 0) | 1.5783 | 2.2602 | 2.2934 | 4.1123 | 4.1213 | 4.3493 |
| (0.333, 0.5, 0.5) | 1.5794 | 2.2601 | 2.2933 | 4.0597 | 4.0761 | 4.3507 |
| (0.167, 0, 0) | 1.5770 | 2.2605 | 2.2932 | 4.0943 | 4.0965 | 4.2885 |
| (0.167, 0.25, −0.167) | 1.5773 | 2.2594 | 2.2932 | 4.1012 | 4.1098 | 4.2743 |
| (0.167, 0.5, 0.5) | 1.5788 | 2.2618 | 2.2932 | 4.0384 | 4.0544 | 4.3456 |
| (0.167, −0.25, 0.167) | 1.5789 | 2.2619 | 2.2932 | 4.0744 | 4.0846 | 4.3518 |
| (0.167, −0.25, −0.167) | 1.5775 | 2.2595 | 2.2932 | 4.0488 | 4.0556 | 4.3639 |
| (0.333, 0, 0.167) | 1.5778 | 2.2642 | 2.2932 | 4.0935 | 4.1021 | 4.2679 |
| (0.5, 0.5, 0.5) | 1.5797 | 2.2592 | 2.2932 | 4.0582 | 4.0756 | 4.3685 |
| (0, 0.5, 0.5) | 1.5784 | 2.2625 | 2.2931 | 4.0180 | 4.0341 | 4.3810 |
| (0.167, 0.25, 0.167) | 1.5764 | 2.2625 | 2.2931 | 4.0994 | 4.1018 | 4.3199 |
| (0.333, 0.5, −0.333) | 1.5792 | 2.2593 | 2.2931 | 4.0784 | 4.0937 | 4.3479 |
| (0.333, −0.25, 0.5) | 1.5780 | 2.2607 | 2.2931 | 4.0163 | 4.0254 | 4.3735 |
| (0.167, 0.25, 0) | 1.5766 | 2.2606 | 2.2930 | 4.1392 | 4.1442 | 4.2938 |
| (0.167, 0.5, −0.167) | 1.5776 | 2.2594 | 2.2930 | 4.1116 | 4.1243 | 4.3474 |
| (0.333, −0.25, 0.333) | 1.5785 | 2.2626 | 2.2930 | 4.0743 | 4.0856 | 4.3094 |
| (0, 0.25, −0.333) | 1.5772 | 2.2618 | 2.2929 | 4.0336 | 4.0443 | 4.3377 |
| (0, 0.25, −0.167) | 1.5773 | 2.2599 | 2.2929 | 4.0751 | 4.0850 | 4.3098 |
| (0, 0.5, 0.333) | 1.5776 | 2.2617 | 2.2929 | 4.0466 | 4.0619 | 4.3718 |
| (0, 0.25, 0) | 1.5763 | 2.2593 | 2.2928 | 4.0972 | 4.1057 | 4.3133 |
| (0, 0.5, 0) | 1.5764 | 2.2594 | 2.2928 | 4.1250 | 4.1375 | 4.3381 |
| (0, 0.5, 0.167) | 1.5767 | 2.2602 | 2.2928 | 4.1011 | 4.1143 | 4.3462 |
| (0.167, 0, 0.5) | 1.5752 | 2.2628 | 2.2928 | 3.9822 | 3.9872 | 4.3704 |
| (0.167, 0.5, −0.333) | 1.5776 | 2.2601 | 2.2928 | 4.0786 | 4.0945 | 4.3405 |
| (0, 0, 0) | 1.5763 | 2.2593 | 2.2927 | 4.0869 | 4.0879 | 4.2789 |
| (0, 0, 0.167) | 1.5756 | 2.2603 | 2.2926 | 4.0691 | 4.0712 | 4.2984 |
| (0, 0.25, 0.5) | 1.5758 | 2.2631 | 2.2926 | 4.0186 | 4.0283 | 4.3663 |
| (0.167, 0, 0.167) | 1.5758 | 2.2626 | 2.2926 | 4.0977 | 4.1028 | 4.2919 |
| (0.167, −0.25, 0.333) | 1.5774 | 2.2631 | 2.2926 | 4.0603 | 4.0721 | 4.3308 |
| (0.167, −0.25, −0.333) | 1.5761 | 2.2606 | 2.2926 | 4.0313 | 4.0390 | 4.3929 |
| (0, 0.25, 0.167) | 1.5751 | 2.2605 | 2.2925 | 4.0853 | 4.0925 | 4.3606 |
| (0, 0.25, 0.333) | 1.5747 | 2.2624 | 2.2923 | 4.0469 | 4.0547 | 4.3807 |
| (0.167, 0, 0.333) | 1.5749 | 2.2639 | 2.2923 | 4.0297 | 4.0372 | 4.3443 |
| (0, 0, 0.333) | 1.5742 | 2.2625 | 2.2922 | 4.0269 | 4.0316 | 4.3477 |
| (0.167, −0.25, 0.5) | 1.5760 | 2.2625 | 2.2922 | 4.0360 | 4.0464 | 4.3624 |
| (0, 0, 0.5) | 1.5734 | 2.2637 | 2.2919 | 4.0048 | 4.0110 | 4.3725 |

BoltzTraP2 returned 2.2956 eV for the valence band's top and 3.9461 eV for the conduction band's bottom. Their difference is a gap of 1.651 eV, against 1.259 eV in the run that relaxed the cell, which had rVV10 and other settings, and no Hubbard term. The gap is left as it is, with no hybrid's correction.

A series can swing between its points, so 36 further k-points beside the edges were calculated and kept out of the fit:

| k | V1 calculated | V1 fitted | C1 calculated | C1 fitted |
| --- | --- | --- | --- | --- |
| (0.171, −0.007, −0.488) | 2.2929 | 2.2929 | 3.9809 | 3.9809 |
| (0.194, 0.039, 0.455) | 2.2931 | 2.2931 | 3.9798 | 3.9800 |
| (0.088, 0.024, −0.469) | 2.2923 | 2.2924 | 3.9946 | 3.9944 |
| (0.146, 0.102, 0.394) | 2.2927 | 2.2927 | 4.0029 | 4.0032 |
| (0.338, −0.007, −0.488) | 2.2946 | 2.2947 | 3.9542 | 3.9542 |
| (0.361, 0.039, 0.455) | 2.2949 | 2.2949 | 3.9532 | 3.9534 |
| (0.254, 0.024, −0.469) | 2.2940 | 2.2940 | 3.9637 | 3.9638 |
| (0.312, 0.102, 0.394) | 2.2945 | 2.2945 | 3.9685 | 3.9687 |
| (0.338, −0.007, −0.321) | 2.2948 | 2.2948 | 3.9814 | 3.9814 |
| (0.361, 0.039, −0.378) | 2.2950 | 2.2950 | 3.9693 | 3.9694 |
| (0.254, 0.024, −0.302) | 2.2942 | 2.2942 | 3.9978 | 3.9977 |
| (0.312, 0.102, −0.439) | 2.2948 | 2.2948 | 3.9659 | 3.9658 |
| (0.338, 0.243, 0.345) | 2.2951 | 2.2951 | 3.9884 | 3.9885 |
| (0.361, 0.289, 0.288) | 2.2952 | 2.2953 | 4.0095 | 4.0096 |
| (0.254, 0.274, 0.364) | 2.2945 | 2.2945 | 3.9998 | 3.9995 |
| (0.312, 0.352, 0.227) | 2.2949 | 2.2949 | 4.0472 | 4.0456 |
| (−0.495, −0.007, 0.345) | 2.2951 | 2.2950 | 3.9737 | 3.9740 |
| (−0.472, 0.039, 0.288) | 2.2951 | 2.2951 | 3.9863 | 3.9856 |
| (0.421, 0.024, 0.364) | 2.2949 | 2.2948 | 3.9679 | 3.9678 |
| (0.479, 0.102, 0.227) | 2.2950 | 2.2950 | 4.0087 | 4.0066 |
| (−0.495, −0.007, −0.488) | 2.2954 | 2.2955 | 3.9461 | 3.9461 |
| (−0.472, 0.039, 0.455) | 2.2954 | 2.2955 | 3.9481 | 3.9479 |
| (0.421, 0.024, −0.469) | 2.2953 | 2.2954 | 3.9491 | 3.9490 |
| (0.479, 0.102, 0.394) | 2.2955 | 2.2955 | 3.9553 | 3.9552 |
| (−0.495, 0.243, 0.179) | 2.2955 | 2.2954 | 4.0265 | 4.0264 |
| (−0.472, 0.289, 0.122) | 2.2954 | 2.2954 | 4.0506 | 4.0513 |
| (0.421, 0.274, 0.198) | 2.2954 | 2.2954 | 4.0335 | 4.0331 |
| (0.479, 0.352, 0.061) | 2.2954 | 2.2954 | 4.0883 | 4.0872 |
| (−0.495, 0.243, 0.345) | 2.2952 | 2.2953 | 3.9811 | 3.9809 |
| (−0.472, 0.289, 0.288) | 2.2952 | 2.2952 | 4.0009 | 4.0018 |
| (0.421, 0.274, 0.364) | 2.2953 | 2.2953 | 3.9860 | 3.9866 |
| (0.479, 0.352, 0.227) | 2.2954 | 2.2954 | 4.0309 | 4.0332 |
| (−0.495, 0.493, 0.012) | 2.2956 | 2.2956 | 4.1015 | 4.1015 |
| (−0.472, −0.461, −0.045) | 2.2955 | 2.2956 | 4.0981 | 4.0979 |
| (0.421, −0.476, 0.031) | 2.2954 | 2.2954 | 4.0985 | 4.0986 |
| (0.479, −0.398, −0.106) | 2.2955 | 2.2955 | 4.0719 | 4.0742 |

Over all the bands, weighted by how near each level is to its edge, the root mean square miss is 0.5 meV. The series doesn't overshoot the calculated edges.

### Valleys and band edges

A valley is a minimum of a band's distance from the gap. Minima with a barrier of under 15 meV between them count as one valley, which is placed at a point of symmetry if it holds one, and its depth is that of its lowest point. These lie within 0.3 eV of their edge. Copies are those that symmetry makes, less any that are joined in that way, and more copies or bands hold more carriers at the same energy. Each band here holds one electron to a cell, since the two spins are counted apart.

| Carriers | k | Depth (eV) | Copies | Bands |
| --- | --- | --- | --- | --- |
| holes | (0.5, 0.5, 0) | 0.000 | 1 | 1 |
| holes | (0.5, 0, 0) | 0.031 | 1 | 1 |
| electrons | (0.5, 0, 0.5) | 0.000 | 1 | 2 |
| electrons | (0.5, 0, 0) | 0.255 | 1 | 1 |
| electrons | (0.5, 0, 0) | 0.286 | 1 | 1 |

The highest valence band is 0.00 eV wide among the calculated points, and the lowest conduction band 0.21 eV.

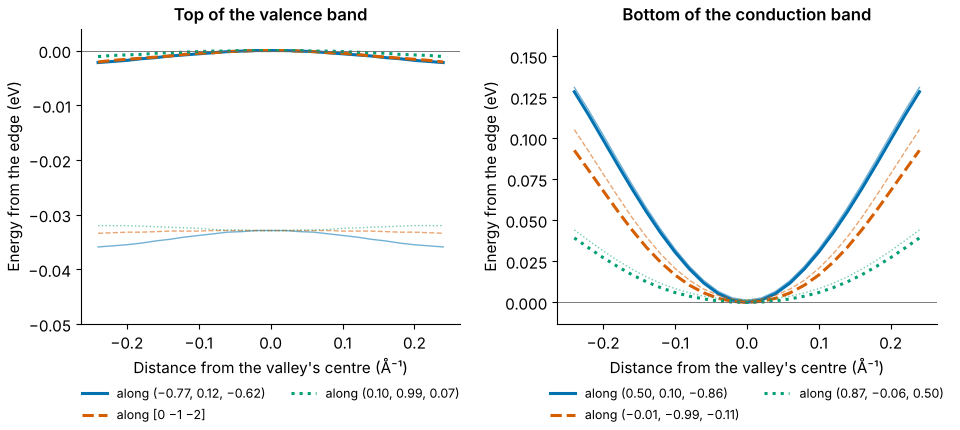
The interpolated bands of Cs16ScGaFeCoH28 (F1) near each edge, in r²SCAN+U, along the three principal axes of that side's conductivity. Thick lines are the band at the edge, and thin ones any of the next three that come into view. The two panels have their own scales.

The band at the holes' edge, in eV from that edge, through k = (0.5, 0.5, 0):

| Distance (Å⁻¹) | Along (−0.77, 0.12, −0.62) | Along [0 −1 −2] | Along (0.10, 0.99, 0.07) |
| --- | --- | --- | --- |
| −0.24 | −0.0022 | −0.0021 | −0.0011 |
| −0.22 | −0.0020 | −0.0018 | −0.0009 |
| −0.20 | −0.0018 | −0.0016 | −0.0008 |
| −0.18 | −0.0015 | −0.0014 | −0.0007 |
| −0.16 | −0.0013 | −0.0012 | −0.0005 |
| −0.14 | −0.0010 | −0.0010 | −0.0004 |
| −0.12 | −0.0008 | −0.0007 | −0.0003 |
| −0.10 | −0.0006 | −0.0005 | −0.0002 |
| −0.08 | −0.0004 | −0.0004 | −0.0001 |
| −0.06 | −0.0002 | −0.0002 | −0.0001 |
| −0.04 | −0.0001 | −0.0001 | 0.0000 |
| −0.02 | 0.0000 | 0.0000 | 0.0000 |
| 0.00 | 0.0000 | 0.0000 | 0.0000 |
| 0.02 | 0.0000 | 0.0000 | 0.0000 |
| 0.04 | −0.0001 | −0.0001 | 0.0000 |
| 0.06 | −0.0002 | −0.0002 | −0.0001 |
| 0.08 | −0.0004 | −0.0004 | −0.0001 |
| 0.10 | −0.0006 | −0.0005 | −0.0002 |
| 0.12 | −0.0008 | −0.0007 | −0.0003 |
| 0.14 | −0.0010 | −0.0010 | −0.0004 |
| 0.16 | −0.0013 | −0.0012 | −0.0005 |
| 0.18 | −0.0015 | −0.0014 | −0.0007 |
| 0.20 | −0.0018 | −0.0016 | −0.0008 |
| 0.22 | −0.0020 | −0.0018 | −0.0009 |
| 0.24 | −0.0022 | −0.0021 | −0.0011 |

Its rise is its mean move away from the gap at ±0.04 Å⁻¹, and a parabola has m/mₑ = 3.81 eV Å² × k² over that rise. These masses are the fitted series' at this one point, and the next section's average over all the warm carriers.

| Along | Rise (meV) | Mass (mₑ) |
| --- | --- | --- |
| (−0.77, 0.12, −0.62) | 0.10 | flat |
| [0 −1 −2] | 0.10 | flat |
| (0.10, 0.99, 0.07) | 0.00 | flat |

The band at the electrons' edge, in eV from that edge, through k = (0.5, 0, 0.5):

| Distance (Å⁻¹) | Along (0.50, 0.10, −0.86) | Along (−0.01, −0.99, −0.11) | Along (0.87, −0.06, 0.50) |
| --- | --- | --- | --- |
| −0.24 | 0.1283 | 0.0926 | 0.0392 |
| −0.22 | 0.1141 | 0.0804 | 0.0331 |
| −0.20 | 0.0991 | 0.0680 | 0.0272 |
| −0.18 | 0.0840 | 0.0558 | 0.0218 |
| −0.16 | 0.0693 | 0.0442 | 0.0168 |
| −0.14 | 0.0553 | 0.0336 | 0.0125 |
| −0.12 | 0.0423 | 0.0244 | 0.0089 |
| −0.10 | 0.0306 | 0.0166 | 0.0059 |
| −0.08 | 0.0203 | 0.0104 | 0.0037 |
| −0.06 | 0.0117 | 0.0057 | 0.0020 |
| −0.04 | 0.0053 | 0.0024 | 0.0008 |
| −0.02 | 0.0013 | 0.0005 | 0.0001 |
| 0.00 | −0.0001 | −0.0001 | −0.0001 |
| 0.02 | 0.0013 | 0.0005 | 0.0001 |
| 0.04 | 0.0053 | 0.0024 | 0.0008 |
| 0.06 | 0.0117 | 0.0057 | 0.0020 |
| 0.08 | 0.0203 | 0.0104 | 0.0037 |
| 0.10 | 0.0306 | 0.0166 | 0.0059 |
| 0.12 | 0.0423 | 0.0244 | 0.0089 |
| 0.14 | 0.0553 | 0.0336 | 0.0125 |
| 0.16 | 0.0693 | 0.0442 | 0.0168 |
| 0.18 | 0.0840 | 0.0558 | 0.0218 |
| 0.20 | 0.0991 | 0.0680 | 0.0272 |
| 0.22 | 0.1141 | 0.0804 | 0.0331 |
| 0.24 | 0.1283 | 0.0926 | 0.0392 |

Its rises and masses are found in the same way.

| Along | Rise (meV) | Mass (mₑ) |
| --- | --- | --- |
| (0.50, 0.10, −0.86) | 5.40 | 1.1 |
| (−0.01, −0.99, −0.11) | 2.50 | 2.4 |
| (0.87, −0.06, 0.50) | 0.90 | 6.8 |

### Effective masses

The mass that counts for conduction averages over every valley and band that the carriers occupy. With one time τ between collisions, σ = ne²τ/m, so the calculated σ/τ and n give the tensor 1/m without any knowledge of τ.

For holes at 300 K, BoltzTraP2 returned these densities and conductivities, with σ/τ in 10¹⁶ S/(m s):

| Fermi level into the band (eV) | Holes per cm³ | xx | xy | xz | yy | yz | zz |
| --- | --- | --- | --- | --- | --- | --- | --- |
| −0.300 | 1.01×10¹⁶ | 0.0000 | 0.0000 | 0.0000 | 0.0000 | 0.0000 | 0.0000 |
| −0.280 | 2.18×10¹⁶ | 0.0000 | 0.0000 | 0.0000 | 0.0000 | 0.0000 | 0.0000 |
| −0.260 | 4.73×10¹⁶ | 0.0000 | 0.0000 | 0.0000 | 0.0000 | 0.0000 | 0.0000 |
| −0.240 | 1.03×10¹⁷ | 0.0001 | 0.0000 | 0.0000 | 0.0000 | 0.0000 | 0.0001 |
| −0.220 | 2.22×10¹⁷ | 0.0002 | 0.0000 | 0.0001 | 0.0001 | 0.0000 | 0.0002 |
| −0.200 | 4.82×10¹⁷ | 0.0004 | 0.0000 | 0.0002 | 0.0002 | 0.0000 | 0.0004 |
| −0.180 | 1.04×10¹⁸ | 0.0009 | −0.0001 | 0.0004 | 0.0004 | −0.0001 | 0.0008 |
| −0.160 | 2.26×10¹⁸ | 0.0020 | −0.0002 | 0.0008 | 0.0008 | −0.0001 | 0.0016 |
| −0.140 | 4.89×10¹⁸ | 0.0043 | −0.0004 | 0.0017 | 0.0016 | −0.0003 | 0.0036 |
| −0.120 | 1.06×10¹⁹ | 0.0093 | −0.0008 | 0.0037 | 0.0035 | −0.0007 | 0.0077 |
| −0.100 | 2.27×10¹⁹ | 0.0197 | −0.0019 | 0.0080 | 0.0076 | −0.0015 | 0.0164 |
| −0.080 | 4.83×10¹⁹ | 0.0413 | −0.0041 | 0.0171 | 0.0159 | −0.0035 | 0.0348 |

Between those rows, the 1.0×10¹⁷ holes per cm³ of a net doping of 10¹⁷ have this σ/τ, in the same unit:

```
    0.000088    -0.000008     0.000035
   -0.000008     0.000034    -0.000006
    0.000035    -0.000006     0.000073
```

Dividing by ne²/mₑ = 0.2818, also in that unit, gives 1/m in 1/mₑ:

```
    0.00031    -0.00003     0.00013
   -0.00003     0.00012    -0.00002
    0.00013    -0.00002     0.00026
```

Its principal masses are over 30 along (0.77, −0.12, 0.62), over 30 along [0 1 2] and over 30 along (0.10, 0.99, 0.06). The conductivity mass of grains side by side is their harmonic mean, 4340 mₑ, which says only that the band is flat and its carriers are localised. The Fermi level lies 0.241 eV from the edge, inside the gap, where one parabolic band of free electrons would hold 2.27×10¹⁵ per cm³. The density-of-states mass is therefore (1.00×10¹⁷/2.27×10¹⁵)^(2/3) = 12.5 mₑ.

With four different tenths of the k-points left out of the fit, though never the two at the edges, the conductivity mass is 4346, 4324, 4341 and 4356. Its largest change, 17 mₑ, is taken as the error from the sampling.

For electrons at 300 K, BoltzTraP2 returned these densities and conductivities, with σ/τ in 10¹⁶ S/(m s):

| Fermi level into the band (eV) | Electrons per cm³ | xx | xy | xz | yy | yz | zz |
| --- | --- | --- | --- | --- | --- | --- | --- |
| −0.231 | 1.37×10¹⁶ | 0.0102 | 0.0010 | −0.0085 | 0.0145 | −0.0006 | 0.0200 |
| −0.211 | 2.97×10¹⁶ | 0.0220 | 0.0022 | −0.0185 | 0.0314 | −0.0013 | 0.0433 |
| −0.191 | 6.45×10¹⁶ | 0.0478 | 0.0047 | −0.0400 | 0.0681 | −0.0027 | 0.0938 |
| −0.171 | 1.40×10¹⁷ | 0.1035 | 0.0102 | −0.0867 | 0.1477 | −0.0059 | 0.2033 |
| −0.151 | 3.03×10¹⁷ | 0.2242 | 0.0222 | −0.1878 | 0.3199 | −0.0128 | 0.4405 |
| −0.131 | 6.55×10¹⁷ | 0.4853 | 0.0480 | −0.4064 | 0.6925 | −0.0277 | 0.9536 |
| −0.111 | 1.42×10¹⁸ | 1.0486 | 0.1040 | −0.8784 | 1.4967 | −0.0602 | 2.0613 |
| −0.091 | 3.06×10¹⁸ | 2.2572 | 0.2248 | −1.8919 | 3.2239 | −0.1312 | 4.4413 |
| −0.071 | 6.55×10¹⁸ | 4.8209 | 0.4848 | −4.0456 | 6.8949 | −0.2871 | 9.5043 |
| −0.051 | 1.39×10¹⁹ | 10.1320 | 1.0393 | −8.5248 | 14.5312 | −0.6339 | 20.0574 |
| −0.031 | 2.87×10¹⁹ | 20.6380 | 2.2030 | −17.4591 | 29.7607 | −1.4171 | 41.1973 |
| −0.011 | 5.72×10¹⁹ | 39.7859 | 4.5736 | −34.0235 | 57.9331 | −3.1958 | 80.6846 |

Between those rows, the 1.0×10¹⁷ electrons per cm³ of a net doping of 10¹⁷ have this σ/τ, in the same unit:

```
    0.0741     0.0073    -0.0621
    0.0073     0.1057    -0.0042
   -0.0621    -0.0042     0.1456
```

Dividing by ne²/mₑ = 0.2818, also in that unit, gives 1/m in 1/mₑ:

```
    0.263     0.026    -0.220
    0.026     0.375    -0.015
   -0.220    -0.015     0.517
```

Its principal masses are 1.5 along (−0.50, −0.10, 0.86), 2.7 along (0.01, 0.99, 0.11) and 7.4 along (0.87, −0.06, 0.50). The conductivity mass of grains side by side is their harmonic mean, 2.60 mₑ. The Fermi level lies 0.179 eV from the edge, inside the gap, where one parabolic band of free electrons would hold 2.45×10¹⁶ per cm³. The density-of-states mass is therefore (1.00×10¹⁷/2.45×10¹⁶)^(2/3) = 2.55 mₑ.

With four different tenths of the k-points left out of the fit, though never the two at the edges, the conductivity mass is 2.599, 2.582, 2.599 and 2.593. Its largest change, 0.016 mₑ, is taken as the error from the sampling. BoltzTraP2's four fits and sums, for both carriers, took 15 s on 4 CPUs (Intel Xeon @ 2.80GHz).

Hotter carriers reach further from the edge, where a band is no longer a parabola and other valleys begin:

| Carriers | T (K) | Lightest | Middle | Heaviest | Conductivity mass | Density-of-states mass |
| --- | --- | --- | --- | --- | --- | --- |
| holes | 300 | over 30 | over 30 | over 30 | over 30 | 12.5 |
| holes | 600 | over 30 | over 30 | over 30 | over 30 | 7.19 |
| holes | 900 | over 30 | over 30 | over 30 | over 30 | 5.09 |
| electrons | 300 | 1.55 | 2.68 | 7.42 | 2.60 | 2.55 |
| electrons | 600 | 2.37 | 4.56 | 12.9 | 4.18 | 2.65 |
| electrons | 900 | 3.38 | 6.78 | 18.2 | 6.02 | 2.54 |

### The undoped crystal

A band holds carriers as N = 2(m kT/2πħ²)^(3/2) levels at its edge would, with m the density-of-states mass above. Heat then excites nᵢ = √(N_c N_v) exp(−E_g/2kT) of each kind. The gap is 1.651 eV, as these bands have it, and is kept at its value for atoms at rest.

| T (K) | N_c (per cm³) | N_v (per cm³) | E_g/2kT | nᵢ (per cm³) | Fermi level above the valence top (eV) |
| --- | --- | --- | --- | --- | --- |
| 300 | 1.02×10²⁰ | 1.10×10²¹ | 31.92 | 4.60×10⁶ | 0.856 |
| 600 | 3.06×10²⁰ | 1.37×10²¹ | 15.96 | 7.57×10¹³ | 0.864 |
| 900 | 5.27×10²⁰ | 1.50×10²¹ | 10.64 | 2.12×10¹⁶ | 0.866 |

### The Hall effect

With one kind of carrier alone, a Hall measurement gives n/r in place of the carriers' density n. With one time between collisions, the factor r is 1 for a single parabolic band, and departs from it where bands are warped or where light and heavy carriers conduct together. The sums were taken on a mesh of 55×49×55. For each carrier, S is the sum of v²(−∂f/∂E) along an axis, in 1/mₑ, and A is that of the slopes times the band's curvature in the plane of two axes, in 1/mₑ². For a field along axis 3, r₃ = A₁₂/(S₁S₂), and likewise for the others. None is given where the carriers would have to move along an axis with a mass over 3, since they would hop. A time that changes with energy would raise r. The fit and these sums took 13 s on 16 CPUs (AMD EPYC).

For electrons, axes 1, 2 and 3 lie along (0.50, 0.10, −0.86), (−0.01, −0.99, −0.11) and (0.87, −0.06, 0.50).

| T (K) | Per cm³ | S₁ | S₂ | S₃ | A₂₃ | A₁₃ | A₁₂ | r₃ |
| --- | --- | --- | --- | --- | --- | --- | --- | --- |
| 300 | 10¹⁷ | 0.6463 | 0.3736 | 0.1348 | 0.05323 | 0.08311 | 0.2519 | 1.04 |
| 300 | 10¹⁹ | 0.6423 | 0.3707 | 0.1333 | 0.05226 | 0.08146 | 0.2486 | 1.04 |
| 300 | 10²⁰ | 0.6069 | 0.3439 | 0.1204 | 0.04359 | 0.06706 | 0.2193 | 1.05 |
| 600 | 10¹⁷ | 0.4193 | 0.2203 | 0.07843 | 0.02194 | 0.03012 | 0.1195 | 1.30 |
| 600 | 10¹⁹ | 0.4169 | 0.2186 | 0.07783 | 0.02160 | 0.02955 | 0.1181 | 1.30 |
| 600 | 10²⁰ | 0.3950 | 0.2039 | 0.07255 | 0.01873 | 0.02468 | 0.1057 | 1.32 |
| 900 | 10¹⁷ | 0.2933 | 0.1483 | 0.05645 | 0.01225 | 0.01513 | 0.06946 | 1.61 |
| 900 | 10¹⁹ | 0.2918 | 0.1473 | 0.05615 | 0.01211 | 0.01489 | 0.06875 | 1.61 |
| 900 | 10²⁰ | 0.2775 | 0.1389 | 0.05345 | 0.01087 | 0.01289 | 0.06258 | 1.63 |

### Limits

A mass's error bar is its largest change when a tenth of the k-points is left out of the fit. That covers the sampling alone, and not the functional or the model. Along (0.87, −0.06, 0.50) the electrons' mass is over 3, so their motion that way would be by hopping, and band transport's values along it aren't to be believed. Spin–orbit coupling is left out of F1-1, though heavy elements make up much of a band edge in the run that relaxed the cell, so that side's mass is uncertain. Any open shell's filling is the one in which the run settled, and wasn't compared with others. No Boltzmann mobility is given. Moments that heat has disordered would scatter the carriers and change their bands, which this calculation leaves out. Whether the crystal can be doped is a question for its defects.
